# Simulated properties of CaTi2V4O15, polymorph F1

The nominal charges in CaTi2V4O15 are Ca +2, Ti +4, V +5 and O -2. A structure search gave the polymorphs and their orderings their names. “The learned potential” is the interatomic potential of that search. Our DFT code, like VASP, is a plane-wave DFT code. These logs supplement a report on the compound, whose other calculations supply the inputs that aren't derived here.

F1-1, one ordering of polymorph F1, as relaxed in r²SCAN+rVV10 with no U, in fractional coordinates:
C2/m; a 14.943, b 3.630, c 20.782, α 90.0, β 98.8, γ 90.0
Ca 4i 0.710 0.500 0.112
Ti 4i 0.719 0.500 0.377
Ti 4i 0.518 0.500 0.364
V 4i 0.895 0.000 0.059
V 4i 0.886 0.500 0.272
V 4i 0.843 0.000 0.475
V 4i 0.523 0.000 0.154
O 4i 0.744 0.000 0.401
O 4i 0.933 0.000 0.441
O 4i 0.805 0.500 0.471
O 4i 0.634 0.000 0.149
O 4i 0.920 0.000 0.286
O 4i 0.787 0.000 0.072
O 4i 0.924 0.500 0.078
O 4i 0.615 0.500 0.321
O 4i 0.998 0.000 0.132
O 4i 0.620 0.500 0.441
O 4i 0.605 0.500 0.019
O 4i 0.508 0.000 0.230
O 4i 0.803 0.500 0.320
O 4i 0.828 0.500 0.199
O 4i 0.989 0.500 0.361
Ca has 6 O at 2.30–2.36 Å; Ti has 6 O at 1.79–2.19 Å; V has 5 O at 1.61–2.14 Å (uncounted ones from 2.22); Ti–Ti contacts of 2.97 Å.
By those neighbours, the Ca polyhedra share edges with one another and form chains; the Ti polyhedra share corners and edges with one another and form chains; the V polyhedra share corners and edges with one another and form chains. All the bonds between cations and anions together form a three-dimensional network.

A calculation below may use another cell or other axes, or relax the structure again.

## Charges and bonding of CaTi2V4O15 in polymorph F1

Values are for ordering F1-1 (C2/m) alone. It stands for 98% of this polymorph's weight at 300 K, which includes any orderings that have no DFT of their own.

Bader's analysis divides space at the surfaces across which the electron density has no gradient, so that each nucleus has a basin. The basins were found in the density of all electrons, rebuilt from the projector-augmented waves, with the weights of Yu and Trinkle in critic2. The smooth valence density was then added up in them, since a grid can't resolve the cusps at the nuclei.

The cell has 44 atoms, and these vectors in Å, which fix the axes x, y and z and all fractional coordinates: a₁ = (0.0000, -3.6296, 0.0000); a₂ = (-7.4712, 1.8148, -0.0360); a₃ = (3.2705, 0.0000, -20.5230). The density is that of r²SCAN+rVV10 in VASP at 600 eV, on a 5×3×1 mesh of k-points, and is tabulated on a grid of 54×120×300 points.

```
       N       E                     dE             d eps       ncg     rms          rms(c)
DAV:   1    -0.509435615954E+03   -0.50944E+03   -0.10859E+01  6344   0.281E+01    0.655E+00
DAV:   2    -0.509377478250E+03    0.58138E-01   -0.48639E+00  6472   0.317E+01    0.721E+00
DAV:   3    -0.508656521507E+03    0.72096E+00   -0.12885E+00  6496   0.193E+01    0.136E+00
DAV:   4    -0.508679395480E+03   -0.22874E-01   -0.29706E-01  6640   0.433E+00    0.906E-01
DAV:   5    -0.508680164880E+03   -0.76940E-03   -0.55132E-02  6768   0.258E+00    0.681E-01
DAV:   6    -0.508678946706E+03    0.12182E-02   -0.18217E-02  6608   0.141E+00    0.425E-01
DAV:   7    -0.508678800634E+03    0.14607E-03   -0.64458E-03  6632   0.773E-01    0.180E-01
DAV:   8    -0.508678840457E+03   -0.39823E-04   -0.27724E-03  6528   0.444E-01    0.874E-02
DAV:   9    -0.508678841492E+03   -0.10349E-05   -0.85735E-04  5864   0.274E-01    0.470E-02
DAV:  10    -0.508678856234E+03   -0.14742E-04   -0.23928E-04  4952   0.119E-01    0.313E-02
DAV:  11    -0.508678859834E+03   -0.35998E-05   -0.76670E-05  3808   0.683E-02
   1 F= -.50867886E+03 E0= -.50867886E+03  d E =-.237433E-25
```

This is critic2's table, with the atoms in order of atomic number. Volumes are in bohr³, each of 0.14818 Å³. The last column has the valence electrons in each basin, and the columns cp, ncp and mult, which label the sites, aren't used. Nor are Pop and Lap, the sums of the whole density and its Laplacian, which the cusps spoil.

```
* Integrated atomic properties
# Integrable properties 1 to 4
# Id   cp   ncp   Name  Z   mult     Volume            Pop             Lap          electrons
  1    1    1      O    8   --   8.45425275E+01  9.13577363E+00 -3.15151678E-01  7.14833093E+00
  2    2    2      O    8   --   1.04804164E+02  8.80001252E+00  1.25863325E-01  6.83732915E+00
  3    3    3      O    8   --   8.14491436E+01  9.13066961E+00  9.80142075E-02  7.14878020E+00
  4    4    4      O    8   --   1.28040956E+02  9.09475983E+00  2.83288456E-01  7.05257847E+00
  5    5    5      O    8   --   8.45812270E+01  9.12156651E+00  4.98726315E-04  7.10013696E+00
  6    6    6      O    8   --   1.12191212E+02  9.02803409E+00  3.93551953E-01  7.05173411E+00
  7    7    7      O    8   --   9.11658441E+01  9.11142378E+00  2.47530853E-01  7.13090125E+00
  8    8    8      O    8   --   1.15278699E+02  8.96273741E+00  2.22532884E-01  6.99967452E+00
  9    9    9      O    8   --   8.88232432E+01  9.10203198E+00  6.19845488E-02  7.13472246E+00
  10   10   10     O    8   --   9.01241751E+01  9.04909669E+00 -5.11798078E-03  7.09313169E+00
  11   11   11     O    8   --   1.15978608E+02  8.90680762E+00  3.76628012E-01  6.91827809E+00
  12   12   12     O    8   --   9.67508015E+01  8.87246394E+00  6.45919647E-01  6.86657943E+00
  13   13   13     O    8   --   1.11630224E+02  8.96659203E+00 -1.19630209E-01  6.98327501E+00
  14   14   14     O    8   --   1.18593429E+02  8.87840789E+00  7.72444035E-02  6.87700755E+00
  15   15   15     O    8   --   8.89301989E+01  9.11829608E+00  1.11343087E+00  7.14540881E+00
  16   16   9      O    8   --   8.88232432E+01  9.10203198E+00  6.19845488E-02  7.13472246E+00
  17   17   6      O    8   --   1.12191212E+02  9.02803409E+00  3.93551953E-01  7.05173411E+00
  18   18   7      O    8   --   9.11658441E+01  9.11142378E+00  2.47530853E-01  7.13090125E+00
  19   19   8      O    8   --   1.15278699E+02  8.96273741E+00  2.22532884E-01  6.99967452E+00
  20   20   5      O    8   --   8.45812270E+01  9.12156651E+00  4.98726311E-04  7.10013696E+00
  21   21   2      O    8   --   1.04804164E+02  8.80001252E+00  1.25863325E-01  6.83732915E+00
  22   22   1      O    8   --   8.45425275E+01  9.13577363E+00 -3.15151678E-01  7.14833093E+00
  23   23   4      O    8   --   1.28040956E+02  9.09475983E+00  2.83288456E-01  7.05257847E+00
  24   24   3      O    8   --   8.14491436E+01  9.13066961E+00  9.80142076E-02  7.14878020E+00
  25   25   11     O    8   --   1.15978608E+02  8.90680762E+00  3.76628012E-01  6.91827809E+00
  26   26   10     O    8   --   9.01241751E+01  9.04909669E+00 -5.11798078E-03  7.09313169E+00
  27   27   13     O    8   --   1.11630224E+02  8.96659203E+00 -1.19630209E-01  6.98327501E+00
  28   28   12     O    8   --   9.67508015E+01  8.87246394E+00  6.45919647E-01  6.86657943E+00
  29   29   15     O    8   --   8.89301989E+01  9.11829608E+00  1.11343087E+00  7.14540881E+00
  30   30   14     O    8   --   1.18593429E+02  8.87840789E+00  7.72444035E-02  6.87700755E+00
  31   31   16     Ca   20  --   8.18275723E+01  1.76293087E+01  1.84709381E-03  8.34397686E+00
  32   32   16     Ca   20  --   8.18275723E+01  1.76293087E+01  1.84709380E-03  8.34397686E+00
  33   33   17     Ti   22  --   4.82181608E+01  1.91930532E+01  3.23927436E-01  9.68552566E+00
  34   34   18     Ti   22  --   4.78735370E+01  1.96862127E+01 -1.45636430E+00  9.66267962E+00
  35   35   17     Ti   22  --   4.82181608E+01  1.91930532E+01  3.23927436E-01  9.68552566E+00
  36   36   18     Ti   22  --   4.78735370E+01  1.96862127E+01 -1.45636430E+00  9.66267962E+00
  37   37   19     V    23  --   4.85293454E+01  2.00635551E+01 -1.05286674E+00  1.07206954E+01
  38   38   20     V    23  --   4.49636258E+01  1.98998372E+01 -9.26170675E-03  1.06775116E+01
  39   39   21     V    23  --   4.63401032E+01  1.96812960E+01  1.21275283E-02  1.06985459E+01
  40   40   22     V    23  --   4.86156430E+01  2.04469600E+01 -1.02599733E+00  1.07231955E+01
  41   41   21     V    23  --   4.63401032E+01  1.96812960E+01  1.21275283E-02  1.06985459E+01
  42   42   20     V    23  --   4.49636258E+01  1.98998372E+01 -9.26170675E-03  1.06775116E+01
  43   43   19     V    23  --   4.85293454E+01  2.00635551E+01 -1.05286674E+00  1.07206954E+01
  44   44   22     V    23  --   4.86156430E+01  2.04469600E+01 -1.02599733E+00  1.07231955E+01
------------------------------------------------------------------------------------------------
  Sum                            3.75850488E+03  5.43757793E+02 -2.71382916E-12  3.51999998E+02
```

critic2 took 9.5 s, reading the grids included, with 16 threads (Intel(R) Xeon(R) Processor).

The basins hold 352.000 of the cell's 352 valence electrons, and fill 556.95 of its 556.95 Å³. An atom's charge is the valence count that the calculation gives it, less the electrons N in its basin. Its radius is that of a sphere of the basin's volume.

| Site | Atoms | Fractional position | Valence | N | Charge (e) | Volume (Å³) | Radius (Å) |
| --- | --- | --- | --- | --- | --- | --- | --- |
| Ca | 2 | 0.790 0.580 0.888 | 10 | 8.344 | +1.656 | 12.13 | 1.43 |
| Ti1 | 2 | 0.781 0.563 0.623 | 12 | 9.685 | +2.315 | 7.15 | 1.19 |
| Ti2 | 2 | 0.982 0.964 0.636 | 12 | 9.663 | +2.337 | 7.09 | 1.19 |
| V1 | 2 | 0.105 0.211 0.941 | 13 | 10.721 | +2.279 | 7.19 | 1.20 |
| V2 | 2 | 0.614 0.228 0.728 | 13 | 10.678 | +2.322 | 6.66 | 1.17 |
| V3 | 2 | 0.157 0.315 0.525 | 13 | 10.698 | +2.302 | 6.87 | 1.18 |
| V4 | 2 | 0.477 0.954 0.846 | 13 | 10.723 | +2.277 | 7.20 | 1.20 |
| O1 | 2 | 0.256 0.512 0.599 | 6 | 7.148 | -1.148 | 12.53 | 1.44 |
| O2 | 2 | 0.067 0.134 0.559 | 6 | 6.837 | -0.837 | 15.53 | 1.55 |
| O3 | 2 | 0.695 0.390 0.529 | 6 | 7.149 | -1.149 | 12.07 | 1.42 |
| O4 | 2 | 0.366 0.732 0.851 | 6 | 7.053 | -1.053 | 18.97 | 1.65 |
| O5 | 2 | 0.080 0.160 0.714 | 6 | 7.100 | -1.100 | 12.53 | 1.44 |
| O6 | 2 | 0.213 0.426 0.928 | 6 | 7.052 | -1.052 | 16.62 | 1.58 |
| O7 | 2 | 0.576 0.152 0.922 | 6 | 7.131 | -1.131 | 13.51 | 1.48 |
| O8 | 2 | 0.885 0.769 0.679 | 6 | 7.000 | -1.000 | 17.08 | 1.60 |
| O9 | 2 | 0.002 0.004 0.868 | 6 | 7.135 | -1.135 | 13.16 | 1.46 |
| O10 | 2 | 0.880 0.761 0.559 | 6 | 7.093 | -1.093 | 13.35 | 1.47 |
| O11 | 2 | 0.895 0.791 0.981 | 6 | 6.918 | -0.918 | 17.19 | 1.60 |
| O12 | 2 | 0.492 0.984 0.770 | 6 | 6.867 | -0.867 | 14.34 | 1.51 |
| O13 | 2 | 0.697 0.394 0.680 | 6 | 6.983 | -0.983 | 16.54 | 1.58 |
| O14 | 2 | 0.672 0.344 0.801 | 6 | 6.877 | -0.877 | 17.57 | 1.61 |
| O15 | 2 | 0.511 0.022 0.639 | 6 | 7.145 | -1.145 | 13.18 | 1.47 |

For an error bar the charges were found again in r²SCAN with lighter settings: 500 eV, a 3×2×1 mesh, a grid of 48×96×250 points and no rVV10.

```
* Integrated atomic properties
# Integrable properties 1 to 4
# Id   cp   ncp   Name  Z   mult     Volume            Pop             Lap          electrons
  1    1    1      O    8   --   8.50534685E+01  9.18949241E+00  2.55242362E-01  7.14708642E+00
  2    2    2      O    8   --   1.04144810E+02  8.82893546E+00 -8.30481607E-02  6.83030040E+00
  3    3    3      O    8   --   8.20695958E+01  9.07977313E+00  4.79006385E-02  7.14848370E+00
  4    4    4      O    8   --   1.27875065E+02  8.96786218E+00 -7.27495421E-01  7.04784120E+00
  5    5    5      O    8   --   8.55646144E+01  9.03481509E+00 -2.06043017E-01  7.10075469E+00
  6    6    6      O    8   --   1.11827597E+02  9.16025867E+00 -1.27598334E+00  7.04665265E+00
  7    7    7      O    8   --   9.18033912E+01  9.04412955E+00 -1.30318062E+00  7.12978143E+00
  8    8    8      O    8   --   1.14616429E+02  8.94406324E+00 -2.07558146E-03  6.99409901E+00
  9    9    9      O    8   --   8.92721416E+01  9.15478879E+00 -3.42488364E-01  7.13310623E+00
  10   10   10     O    8   --   8.95661782E+01  9.10857534E+00  3.94422343E-02  7.08900846E+00
  11   11   11     O    8   --   1.15360320E+02  9.06398740E+00  1.65494383E+00  6.91201431E+00
  12   12   12     O    8   --   9.63395342E+01  8.76312055E+00 -1.83398010E-02  6.85961413E+00
  13   13   13     O    8   --   1.10904048E+02  8.97983809E+00 -5.32752814E-02  6.97557533E+00
  14   14   14     O    8   --   1.17864504E+02  8.92920205E+00 -4.85427206E-01  6.86988524E+00
  15   15   15     O    8   --   8.94777029E+01  9.14265146E+00 -2.23193775E-03  7.14188631E+00
  16   16   9      O    8   --   8.92721416E+01  9.15478879E+00 -3.42488364E-01  7.13310623E+00
  17   17   6      O    8   --   1.11827597E+02  9.16025867E+00 -1.27598334E+00  7.04665265E+00
  18   18   7      O    8   --   9.18033912E+01  9.04412955E+00 -1.30318062E+00  7.12978143E+00
  19   19   8      O    8   --   1.14616429E+02  8.94406324E+00 -2.07558150E-03  6.99409901E+00
  20   20   5      O    8   --   8.55646144E+01  9.03481509E+00 -2.06043017E-01  7.10075469E+00
  21   21   2      O    8   --   1.04144810E+02  8.82893546E+00 -8.30481607E-02  6.83030040E+00
  22   22   1      O    8   --   8.50534685E+01  9.18949241E+00  2.55242362E-01  7.14708642E+00
  23   23   4      O    8   --   1.27875065E+02  8.96786218E+00 -7.27495421E-01  7.04784120E+00
  24   24   3      O    8   --   8.20695958E+01  9.07977313E+00  4.79006385E-02  7.14848370E+00
  25   25   11     O    8   --   1.15360320E+02  9.06398740E+00  1.65494383E+00  6.91201431E+00
  26   26   10     O    8   --   8.95661782E+01  9.10857534E+00  3.94422343E-02  7.08900846E+00
  27   27   13     O    8   --   1.10904048E+02  8.97983809E+00 -5.32752814E-02  6.97557533E+00
  28   28   12     O    8   --   9.63395342E+01  8.76312055E+00 -1.83398010E-02  6.85961413E+00
  29   29   15     O    8   --   8.94777029E+01  9.14265146E+00 -2.23193775E-03  7.14188631E+00
  30   30   14     O    8   --   1.17864504E+02  8.92920205E+00 -4.85427206E-01  6.86988524E+00
  31   31   16     Ca   20  --   8.22192282E+01  1.89612496E+01  4.06051268E-01  8.34521219E+00
  32   32   16     Ca   20  --   8.22192282E+01  1.89612496E+01  4.06051268E-01  8.34521219E+00
  33   33   17     Ti   22  --   4.82556402E+01  1.87649599E+01 -1.67998785E-01  9.69086964E+00
  34   34   18     Ti   22  --   4.79992828E+01  1.92593892E+01  1.90767081E-01  9.67140691E+00
  35   35   17     Ti   22  --   4.82556402E+01  1.87649599E+01 -1.67998785E-01  9.69086964E+00
  36   36   18     Ti   22  --   4.79992828E+01  1.92593892E+01  1.90767081E-01  9.67140691E+00
  37   37   19     V    23  --   4.86600922E+01  2.22718939E+01  1.66276806E+00  1.07322758E+01
  38   38   20     V    23  --   4.51284715E+01  2.03389256E+01  2.20913149E-01  1.06887025E+01
  39   39   21     V    23  --   4.64850804E+01  1.97222590E+01 -1.40127642E-01  1.07101994E+01
  40   40   22     V    23  --   4.87652458E+01  1.97012074E+01  3.29686537E-01  1.07352398E+01
  41   41   21     V    23  --   4.64850804E+01  1.97222590E+01 -1.40127642E-01  1.07101994E+01
  42   42   20     V    23  --   4.51284715E+01  2.03389256E+01  2.20913149E-01  1.06887025E+01
  43   43   19     V    23  --   4.86600922E+01  2.22718939E+01  1.66276806E+00  1.07322758E+01
  44   44   22     V    23  --   4.87652458E+01  1.97012074E+01  3.29686537E-01  1.07352398E+01
------------------------------------------------------------------------------------------------
  Sum                            3.75850488E+03  5.48822756E+02  1.84879889E-12  3.51999992E+02
```

critic2 took 3.8 s, reading the grids included, with 16 threads (AMD EPYC).

Then they were found with those settings in the hybrid HSE06.

```
       N       E                     dE             d eps       ncg     rms          rms(c)
DAV:   1    -0.494112959737E+03   -0.49411E+03   -0.88681E+00  3100   0.319E+01    0.488E+00
DAV:   2    -0.493787995716E+03    0.32496E+00   -0.10213E+00  3244   0.116E+01    0.260E+00
DAV:   3    -0.493772337544E+03    0.15658E-01   -0.49639E-01  3264   0.648E+00    0.260E+00
DAV:   4    -0.493756784609E+03    0.15553E-01   -0.10151E-01  3200   0.305E+00    0.188E+00
DAV:   5    -0.493748517911E+03    0.82667E-02   -0.55323E-02  2864   0.168E+00    0.124E+00
DAV:   6    -0.493749159537E+03   -0.64163E-03   -0.13247E-02  2328   0.106E+00    0.898E-01
DAV:   7    -0.493746892514E+03    0.22670E-02   -0.31024E-03  1580   0.728E-01    0.663E-01
DAV:   8    -0.493746858879E+03    0.33634E-04   -0.52581E-03  1900   0.481E-01    0.502E-01
DAV:   9    -0.493746723253E+03    0.13563E-03   -0.97907E-04  1296   0.421E-01    0.375E-01
DAV:  10    -0.493746677034E+03    0.46219E-04   -0.10270E-03  1300   0.292E-01    0.277E-01
DAV:  11    -0.493746683991E+03   -0.69573E-05   -0.59083E-04  1240   0.311E-01    0.206E-01
DAV:  12    -0.493746700219E+03   -0.16228E-04   -0.47632E-04  1232   0.238E-01    0.152E-01
DAV:  13    -0.493746731037E+03   -0.30817E-04   -0.41265E-04  1232   0.252E-01    0.112E-01
DAV:  14    -0.493746760133E+03   -0.29097E-04   -0.34784E-04  1228   0.207E-01
   1 F= -.49374676E+03 E0= -.49374676E+03  d E =-.316671E-16
```

```
* Integrated atomic properties
# Integrable properties 1 to 4
# Id   cp   ncp   Name  Z   mult     Volume            Pop             Lap          electrons
  1    1    1      O    8   --   8.51617957E+01  9.22643973E+00  2.60357277E-01  7.18394595E+00
  2    2    2      O    8   --   1.04164982E+02  8.84285688E+00 -8.70833850E-02  6.84525964E+00
  3    3    3      O    8   --   8.21647704E+01  9.11371475E+00  7.90545446E-02  7.18241829E+00
  4    4    4      O    8   --   1.28070052E+02  8.98860867E+00 -7.00531426E-01  7.06829800E+00
  5    5    5      O    8   --   8.56754417E+01  9.07254300E+00 -2.09773284E-01  7.13814308E+00
  6    6    6      O    8   --   1.12045266E+02  9.18103645E+00 -1.29912422E+00  7.06691260E+00
  7    7    7      O    8   --   9.19555309E+01  9.07851181E+00 -1.24163671E+00  7.16327345E+00
  8    8    8      O    8   --   1.15248997E+02  8.98134114E+00 -2.92251092E-02  7.03130213E+00
  9    9    9      O    8   --   8.93735475E+01  9.18839730E+00 -2.24785368E-01  7.16588236E+00
  10   10   10     O    8   --   8.98134164E+01  9.14144731E+00  7.92598376E-02  7.12212925E+00
  11   11   11     O    8   --   1.15565721E+02  9.08051826E+00  1.63202878E+00  6.92806325E+00
  12   12   12     O    8   --   9.62622972E+01  8.78173372E+00  1.97881005E-02  6.87804842E+00
  13   13   13     O    8   --   1.11309315E+02  9.01289465E+00 -7.20530815E-02  7.00831321E+00
  14   14   14     O    8   --   1.18067934E+02  8.94498380E+00 -5.09136412E-01  6.88571605E+00
  15   15   15     O    8   --   8.97949511E+01  9.18340504E+00  8.18134575E-02  7.18246059E+00
  16   16   9      O    8   --   8.93735095E+01  9.18839926E+00 -2.24779039E-01  7.16588220E+00
  17   17   6      O    8   --   1.12045316E+02  9.18103528E+00 -1.29913085E+00  7.06691397E+00
  18   18   7      O    8   --   9.19554668E+01  9.07851408E+00 -1.24164048E+00  7.16327341E+00
  19   19   8      O    8   --   1.15248971E+02  8.98134413E+00 -2.92283934E-02  7.03130388E+00
  20   20   5      O    8   --   8.56754110E+01  9.07254527E+00 -2.09771760E-01  7.13814407E+00
  21   21   2      O    8   --   1.04164936E+02  8.84285723E+00 -8.70876415E-02  6.84525870E+00
  22   22   1      O    8   --   8.51617915E+01  9.22644259E+00  2.60357414E-01  7.18394991E+00
  23   23   4      O    8   --   1.28070110E+02  8.98860729E+00 -7.00528834E-01  7.06829801E+00
  24   24   3      O    8   --   8.21647318E+01  9.11371584E+00  7.90563029E-02  7.18241831E+00
  25   25   11     O    8   --   1.15565684E+02  9.08051880E+00  1.63201722E+00  6.92806206E+00
  26   26   10     O    8   --   8.98133769E+01  9.14144605E+00  7.92557739E-02  7.12212647E+00
  27   27   13     O    8   --   1.11309393E+02  9.01289440E+00 -7.20527138E-02  7.00831631E+00
  28   28   12     O    8   --   9.62622592E+01  8.78173439E+00  1.97822970E-02  6.87804631E+00
  29   29   15     O    8   --   8.97949675E+01  9.18338518E+00  8.17669627E-02  7.18244424E+00
  30   30   14     O    8   --   1.18067936E+02  8.94498256E+00 -5.09148156E-01  6.88571691E+00
  31   31   16     Ca   20  --   8.18537948E+01  1.89462663E+01  3.78928778E-01  8.33103604E+00
  32   32   16     Ca   20  --   8.18537953E+01  1.89462652E+01  3.78926721E-01  8.33103728E+00
  33   33   17     Ti   22  --   4.76575644E+01  1.86908106E+01 -2.08226677E-01  9.61726045E+00
  34   34   18     Ti   22  --   4.74541631E+01  1.91854329E+01  8.76077175E-02  9.59799984E+00
  35   35   17     Ti   22  --   4.76575409E+01  1.86908015E+01 -2.08225307E-01  9.61725011E+00
  36   36   18     Ti   22  --   4.74542164E+01  1.91854531E+01  8.76529169E-02  9.59801745E+00
  37   37   19     V    23  --   4.82716151E+01  2.22081858E+01  1.62366104E+00  1.06691814E+01
  38   38   20     V    23  --   4.48393864E+01  2.02712668E+01  2.14872758E-01  1.06220425E+01
  39   39   21     V    23  --   4.61535016E+01  1.96539428E+01 -1.43754921E-01  1.06414513E+01
  40   40   22     V    23  --   4.83484330E+01  1.96371787E+01  2.67976958E-01  1.06708587E+01
  41   41   21     V    23  --   4.61535097E+01  1.96539423E+01 -1.43757682E-01  1.06414515E+01
  42   42   20     V    23  --   4.48393851E+01  2.02712650E+01  2.14874344E-01  1.06220420E+01
  43   43   19     V    23  --   4.82716242E+01  2.22081853E+01  1.62366349E+00  1.06691809E+01
  44   44   22     V    23  --   4.83484729E+01  1.96371816E+01  2.67978755E-01  1.06708610E+01
------------------------------------------------------------------------------------------------
  Sum                            3.75850488E+03  5.48823033E+02  7.26085858E-14  3.51999992E+02
```

The error bar is the root of the sum of the squares of the two changes in each element's mean. It covers the settings and the choice between these two functionals, and not the choice of how to divide space.

| Element | First run (e) | Lighter settings (e) | HSE06 (e) | ± |
| --- | --- | --- | --- | --- |
| Ca | +1.656 | +1.655 | +1.669 | 0.014 |
| Ti | +2.326 | +2.319 | +2.392 | 0.074 |
| V | +2.295 | +2.283 | +2.349 | 0.067 |
| O | -1.033 | -1.028 | -1.057 | 0.029 |

Hirshfeld's rule divides space otherwise. It shares the density at each point among the atoms in proportion to their free, neutral densities, and usually gives smaller charges. Here it was applied to the smooth valence density of the first run.

```
* Integrated atomic properties
# Integrable properties 1 to 4
# Id   cp   ncp   Name  Z   mult     Volume            Pop             Lap          electrons
  1    1    1      O    8   --   5.19353159E+01  8.29245550E+00 -2.33666493E+00  6.30747422E+00
  2    2    2      O    8   --   6.44607203E+01  8.16344344E+00 -1.75848143E+00  6.20319434E+00
  3    3    3      O    8   --   5.07298744E+01  8.25704833E+00 -2.41087061E+00  6.27834178E+00
  4    4    4      O    8   --   6.71033357E+01  8.34122226E+00 -2.05416015E+00  6.30142886E+00
  5    5    5      O    8   --   5.32008732E+01  8.30103213E+00 -2.26608073E+00  6.28264735E+00
  6    6    6      O    8   --   6.32217099E+01  8.26423642E+00 -2.08253916E+00  6.29039357E+00
  7    7    7      O    8   --   5.36331429E+01  8.25647838E+00 -2.32354275E+00  6.27937795E+00
  8    8    8      O    8   --   6.82055530E+01  8.25764316E+00 -1.91032772E+00  6.29584819E+00
  9    9    9      O    8   --   5.28149495E+01  8.24391827E+00 -2.33021926E+00  6.28003371E+00
  10   10   10     O    8   --   5.49150041E+01  8.23056771E+00 -2.25841566E+00  6.27740224E+00
  11   11   11     O    8   --   6.82644230E+01  8.24618688E+00 -1.80301367E+00  6.25988654E+00
  12   12   12     O    8   --   6.28760159E+01  8.22550768E+00 -1.76603600E+00  6.22222154E+00
  13   13   13     O    8   --   6.29313157E+01  8.25058948E+00 -1.96783472E+00  6.26965246E+00
  14   14   14     O    8   --   6.84607387E+01  8.23788551E+00 -1.78896544E+00  6.23873626E+00
  15   15   15     O    8   --   5.48934193E+01  8.29809574E+00 -2.25388396E+00  6.32718661E+00
  16   16   9      O    8   --   5.28149495E+01  8.24391827E+00 -2.33021926E+00  6.28003371E+00
  17   17   6      O    8   --   6.32217099E+01  8.26423642E+00 -2.08253916E+00  6.29039357E+00
  18   18   7      O    8   --   5.36331429E+01  8.25647838E+00 -2.32354275E+00  6.27937795E+00
  19   19   8      O    8   --   6.82055530E+01  8.25764316E+00 -1.91032772E+00  6.29584819E+00
  20   20   5      O    8   --   5.32008732E+01  8.30103213E+00 -2.26608073E+00  6.28264735E+00
  21   21   2      O    8   --   6.44607203E+01  8.16344344E+00 -1.75848143E+00  6.20319434E+00
  22   22   1      O    8   --   5.19353159E+01  8.29245550E+00 -2.33666493E+00  6.30747422E+00
  23   23   4      O    8   --   6.71033357E+01  8.34122226E+00 -2.05416015E+00  6.30142886E+00
  24   24   3      O    8   --   5.07298744E+01  8.25704833E+00 -2.41087061E+00  6.27834178E+00
  25   25   11     O    8   --   6.82644230E+01  8.24618688E+00 -1.80301367E+00  6.25988654E+00
  26   26   10     O    8   --   5.49150041E+01  8.23056771E+00 -2.25841566E+00  6.27740224E+00
  27   27   13     O    8   --   6.29313157E+01  8.25058948E+00 -1.96783472E+00  6.26965246E+00
  28   28   12     O    8   --   6.28760159E+01  8.22550768E+00 -1.76603600E+00  6.22222154E+00
  29   29   15     O    8   --   5.48934193E+01  8.29809574E+00 -2.25388396E+00  6.32718661E+00
  30   30   14     O    8   --   6.84607387E+01  8.23788551E+00 -1.78896544E+00  6.23873626E+00
  31   31   16     Ca   20  --   1.90255975E+02  1.88525644E+01  4.02330432E+00  9.56498719E+00
  32   32   16     Ca   20  --   1.90255975E+02  1.88525644E+01  4.02330432E+00  9.56498719E+00
  33   33   17     Ti   22  --   1.37531514E+02  2.08982796E+01  4.82423816E+00  1.13871466E+01
  34   34   18     Ti   22  --   1.29653722E+02  2.14184818E+01  4.99259849E+00  1.13911559E+01
  35   35   17     Ti   22  --   1.37531514E+02  2.08982796E+01  4.82423816E+00  1.13871466E+01
  36   36   18     Ti   22  --   1.29653722E+02  2.14184818E+01  4.99259849E+00  1.13911559E+01
  37   37   19     V    23  --   1.34521364E+02  2.17302687E+01  4.20838811E+00  1.23804333E+01
  38   38   20     V    23  --   1.30842696E+02  2.16192644E+01  4.55857886E+00  1.23895646E+01
  39   39   21     V    23  --   1.21051937E+02  2.13815956E+01  4.44042156E+00  1.23914964E+01
  40   40   22     V    23  --   1.37748841E+02  2.21121312E+01  4.26350668E+00  1.23813896E+01
  41   41   21     V    23  --   1.21051937E+02  2.13815956E+01  4.44042156E+00  1.23914964E+01
  42   42   20     V    23  --   1.30842696E+02  2.16192644E+01  4.55857886E+00  1.23895646E+01
  43   43   19     V    23  --   1.34521364E+02  2.17302687E+01  4.20838811E+00  1.23804333E+01
  44   44   22     V    23  --   1.37748841E+02  2.21121312E+01  4.26350668E+00  1.23813896E+01
------------------------------------------------------------------------------------------------
  Sum                            3.75850488E+03  5.43757793E+02  1.19899646E-10  3.51999998E+02
```

critic2 took 23.9 s, reading the grids included, with 16 threads (Intel(R) Xeon(R) Processor).

| Element | Valence | Mean N | Hirshfeld charge (e) | Bader charge (e) |
| --- | --- | --- | --- | --- |
| Ca | 10 | 9.565 | +0.435 | +1.656 |
| Ti | 12 | 11.389 | +0.611 | +2.326 |
| V | 13 | 12.386 | +0.614 | +2.295 |
| O | 6 | 6.274 | -0.274 | -1.033 |

The nominal charges are oxidation states that were assumed with the composition, and not calculated, so they need not be this structure's. Against them the mean Bader charges are Ca +1.66 for +2 (83%), Ti +2.33 for +4 (58%), V +2.30 for +5 (46%) and O -1.03 for -2 (52%).

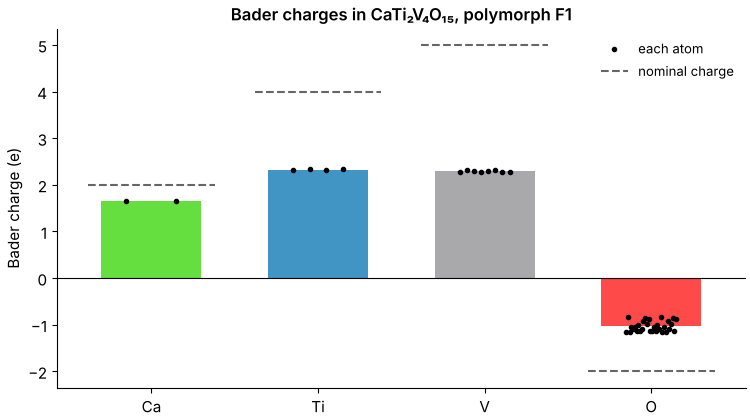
The Bader charge of each atom (dots) and each element's mean (bars), with the assumed nominal charges (dashed).

Neighbours are pairs with no third atom in the sphere that they span, and within 1.2 times either atom's nearest distance, with each distance scaled by the two covalent radii. A contact with under a fifth of the density of the densest one between the same elements is left out, as is one whose line dips twice. Along each pair's straight line the density of all electrons was interpolated, and its least value found. That lies close to the bond critical point of an unbent bond. It is low where closed shells touch, and higher where electrons are shared. Its place divides the distance into two radii.

| Pair | Distance (Å) | In the cell | Least density (e/Å³) | First radius (Å) | Second radius (Å) |
| --- | --- | --- | --- | --- | --- |
| V3–O2 | 1.607 | 2 | 1.790 | 0.84 | 0.77 |
| V2–O14 | 1.620 | 2 | 1.750 | 0.84 | 0.78 |
| V1–O11 | 1.629 | 2 | 1.720 | 0.85 | 0.78 |
| V4–O12 | 1.629 | 2 | 1.707 | 0.85 | 0.78 |
| V1–O6 | 1.673 | 2 | 1.516 | 0.85 | 0.82 |
| V4–O4 | 1.677 | 2 | 1.500 | 0.86 | 0.82 |
| V2–O13 | 1.708 | 2 | 1.337 | 0.87 | 0.84 |
| V3–O10 | 1.752 | 2 | 1.198 | 0.89 | 0.86 |
| V4–O9 | 1.894 | 4 | 0.819 | 0.95 | 0.95 |
| V1–O7 | 1.895 | 4 | 0.816 | 0.95 | 0.95 |
| V2–O5 | 1.896 | 4 | 0.816 | 0.95 | 0.95 |
| V3–O3 | 1.897 | 4 | 0.818 | 0.95 | 0.95 |
| V3–O1 | 1.962 | 2 | 0.704 | 0.98 | 0.98 |
| V4–O7 | 1.981 | 2 | 0.667 | 0.99 | 0.99 |
| V1–O9 | 1.989 | 2 | 0.654 | 0.99 | 0.99 |
| Ti1–O8 | 1.787 | 2 | 1.121 | 0.91 | 0.88 |
| Ti2–O8 | 1.823 | 2 | 1.024 | 0.93 | 0.89 |
| Ti2–O15 | 1.863 | 4 | 0.896 | 0.95 | 0.91 |
| Ti1–O13 | 1.867 | 2 | 0.857 | 0.95 | 0.91 |
| Ti1–O1 | 1.902 | 4 | 0.812 | 0.95 | 0.95 |
| Ti2–O5 | 2.011 | 2 | 0.625 | 1.01 | 1.01 |
| Ti2–O10 | 2.029 | 2 | 0.567 | 1.01 | 1.01 |
| Ti1–O10 | 2.132 | 2 | 0.447 | 1.04 | 1.09 |
| Ti1–O3 | 2.159 | 2 | 0.425 | 1.06 | 1.10 |
| Ca–O11 | 2.302 | 2 | 0.283 | 1.15 | 1.15 |
| Ca–O14 | 2.323 | 2 | 0.265 | 1.16 | 1.16 |
| Ca–O4 | 2.336 | 4 | 0.260 | 1.17 | 1.17 |
| Ca–O6 | 2.364 | 4 | 0.242 | 1.18 | 1.18 |

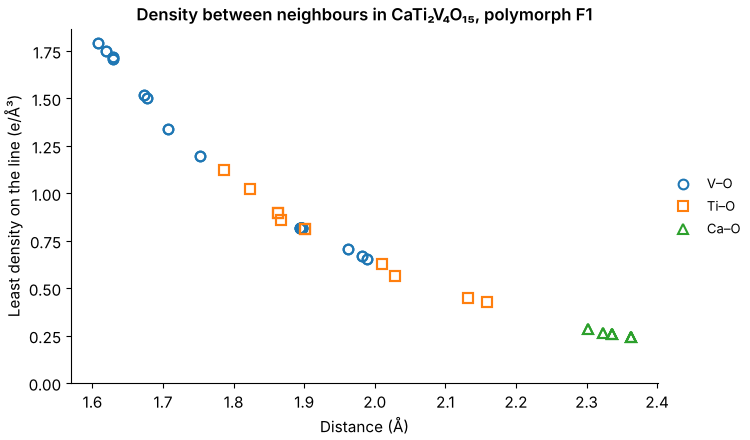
The least electron density on the straight line between each pair of neighbours, against their distance.

This is the density in e/Å³ along the densest contact of each pair of elements, against the share of the way from the first atom to the second.

| Share | V–O, 1.61 Å | Ti–O, 1.79 Å | Ca–O, 2.30 Å |
| --- | --- | --- | --- |
| 0.15 | 25.9 | 17.6 | 7.63 |
| 0.20 | 13.2 | 10.1 | 5.25 |
| 0.25 | 10.1 | 7.51 | 3.51 |
| 0.30 | 6.99 | 4.93 | 2.01 |
| 0.35 | 4.5 | 3.02 | 1.07 |
| 0.40 | 2.93 | 1.88 | 0.577 |
| 0.45 | 2.11 | 1.32 | 0.349 |
| 0.50 | 1.81 | 1.13 | 0.283 |
| 0.55 | 1.86 | 1.2 | 0.324 |
| 0.60 | 2.19 | 1.49 | 0.465 |
| 0.65 | 2.77 | 2.02 | 0.746 |
| 0.70 | 3.66 | 2.83 | 1.26 |
| 0.75 | 4.83 | 3.99 | 2.16 |
| 0.80 | 6.22 | 5.47 | 3.62 |
| 0.85 | 8.54 | 7.42 | 5.7 |

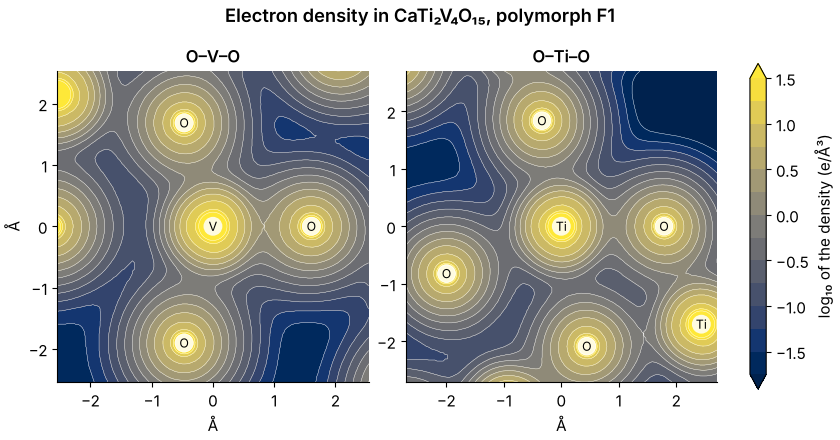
The density of all electrons in planes through O–V–O and O–Ti–O, with contours a quarter of a decade apart. Atoms within 0.35 Å of a plane are labelled.

The electron localisation function, ELF, is near 1 where electrons pair, 0.5 in a uniform gas, and near 0 between closed shells. It was found from the smooth valence orbitals on a grid of 24×48×126 points, so it is only qualitative near a nucleus, and means nothing inside the cores. These are its values along the same lines.

| Share | V–O | Ti–O | Ca–O |
| --- | --- | --- | --- |
| 0.25 | 0.71 | 0.80 | 0.86 |
| 0.30 | 0.70 | 0.77 | 0.85 |
| 0.35 | 0.61 | 0.65 | 0.73 |
| 0.40 | 0.46 | 0.44 | 0.40 |
| 0.45 | 0.33 | 0.28 | 0.12 |
| 0.50 | 0.33 | 0.27 | 0.07 |
| 0.55 | 0.46 | 0.43 | 0.19 |
| 0.60 | 0.64 | 0.65 | 0.52 |
| 0.65 | 0.75 | 0.79 | 0.77 |
| 0.70 | 0.78 | 0.82 | 0.85 |
| 0.75 | 0.73 | 0.79 | 0.87 |

| Pair | Mean ELF where the density is least |
| --- | --- |
| V–O | 0.29 |
| Ti–O | 0.22 |
| Ca–O | 0.07 |

Its maxima above 0.6 that lie over 0.45 Å from every nucleus mark bonding pairs, lone pairs, or the closed outer shell of an anion or a cation. One this close to a heavy atom can lie inside its core. In a void with almost no density the function is unreliable. Those over 0.5 Å beyond the nearest atom's covalent radius aren't listed. This is the highest beside each site.

| Nearest site | ELF | Fractional position | Distance (Å) | Next nearest | Its distance (Å) |
| --- | --- | --- | --- | --- | --- |
| O14 | 0.88 | 0.292 0.604 0.175 | 0.59 | Ca | 1.74 |
| O12 | 0.87 | 0.542 0.062 0.254 | 0.57 | V4 | 2.07 |
| O2 | 0.87 | 0.958 0.917 0.421 | 0.62 | Ti2 | 1.57 |
| O11 | 0.87 | 0.125 0.229 0.048 | 0.59 | Ca | 1.81 |
| Ca | 0.87 | 0.750 0.521 0.905 | 0.61 | O6 | 2.00 |
| O6 | 0.86 | 0.250 0.500 0.944 | 0.61 | V1 | 2.15 |
| O8 | 0.86 | 0.875 0.771 0.706 | 0.58 | Ti1 | 2.15 |
| Ti1 | 0.86 | 0.250 0.500 0.389 | 0.49 | O13 | 1.75 |
| O4 | 0.86 | 0.625 0.333 0.167 | 0.58 | V4 | 2.13 |
| O3 | 0.86 | 0.750 0.458 0.516 | 0.63 | V3 | 2.01 |
| Ti2 | 0.86 | 0.000 0.021 0.627 | 0.48 | O2 | 1.76 |
| O10 | 0.86 | 0.833 0.688 0.571 | 0.64 | Ti1 | 1.52 |
| O5 | 0.86 | 0.042 0.083 0.698 | 0.61 | Ti2 | 1.46 |
| O7 | 0.85 | 0.542 0.104 0.897 | 0.58 | V4 | 1.41 |
| O13 | 0.85 | 0.708 0.375 0.651 | 0.62 | Ti1 | 1.60 |
| O9 | 0.85 | 0.000 0.979 0.103 | 0.59 | V1 | 1.57 |
| O1 | 0.85 | 0.167 0.562 0.595 | 0.58 | Ti1 | 1.51 |
| O15 | 0.85 | 0.417 0.917 0.373 | 0.58 | Ti2 | 1.91 |
| V1 | 0.83 | 0.083 0.146 0.944 | 0.50 | O11 | 1.55 |
| V4 | 0.83 | 0.500 0.021 0.849 | 0.49 | O12 | 1.62 |
| V3 | 0.83 | 0.167 0.375 0.516 | 0.52 | O10 | 1.72 |
| V2 | 0.82 | 0.417 0.812 0.294 | 0.51 | O13 | 1.71 |

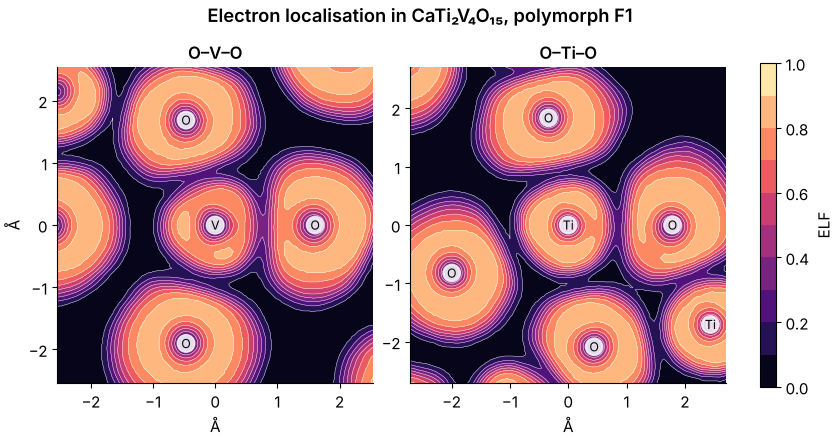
The electron localisation function of the valence electrons in planes through O–V–O and O–Ti–O. Atoms within 0.35 Å of a plane are labelled, and values inside their cores mean nothing. Any specks or ragged edges where the density is low are numerical noise.

VASP averages an electron's electrostatic energy in the smooth density over a small sphere round each nucleus. Between atoms of one element, a lower energy tends to bind the core electrons more tightly. It isn't a core level, which also feels exchange and correlation, and the true shape of the atom's own shells inside its sphere. So calculated core levels can split by more or less. These are VASP's values in eV, with the atoms in order of atomic number.

```
 average (electrostatic) potential at core
       1-120.3479       2-121.1152       3-120.4516       4-120.1650       5-120.3715
       6-120.2585       7-120.4619       8-120.0436       9-120.4127      10-120.6158
      11-120.2717      12-120.3732      13-120.4282      14-120.5920      15-119.8113
      16-120.4127      17-120.2585      18-120.4619      19-120.0436      20-120.3715
      21-121.1152      22-120.3479      23-120.1650      24-120.4516      25-120.2717
      26-120.6158      27-120.4282      28-120.3732      29-119.8113      30-120.5920
      31 -98.4832      32 -98.4832      33-106.2428      34-106.3538      35-106.2428
      36-106.3538      37-104.3605      38-104.7155      39-104.8964      40-104.3130
      41-104.8964      42-104.7155      43-104.3605      44-104.3130
```

| Site | Energy at the core (eV) | Below the element's mean (eV) | Madelung potential of the Bader charges (V) | Of the nominal charges (V) |
| --- | --- | --- | --- | --- |
| Ca | -98.483 | 0.00 | -16.36 | -28.11 |
| Ti1 | -106.243 | -0.06 | -24.43 | -41.11 |
| Ti2 | -106.354 | +0.06 | -25.14 | -43.78 |
| V1 | -104.361 | -0.21 | -25.95 | -53.95 |
| V2 | -104.716 | +0.14 | -26.11 | -55.23 |
| V3 | -104.896 | +0.33 | -25.18 | -47.49 |
| V4 | -104.313 | -0.26 | -26.09 | -53.84 |
| O1 | -120.348 | -0.03 | +16.88 | +33.62 |
| O2 | -121.115 | +0.73 | +12.00 | +30.13 |
| O3 | -120.452 | +0.07 | +16.48 | +37.56 |
| O4 | -120.165 | -0.22 | +13.20 | +21.75 |
| O5 | -120.371 | -0.01 | +15.24 | +29.35 |
| O6 | -120.258 | -0.12 | +13.70 | +22.36 |
| O7 | -120.462 | +0.08 | +15.61 | +32.61 |
| O8 | -120.044 | -0.34 | +13.12 | +23.42 |
| O9 | -120.413 | +0.03 | +15.52 | +32.56 |
| O10 | -120.616 | +0.23 | +15.78 | +33.16 |
| O11 | -120.272 | -0.11 | +11.62 | +23.67 |
| O12 | -120.373 | -0.01 | +10.96 | +26.01 |
| O13 | -120.428 | +0.05 | +13.79 | +28.00 |
| O14 | -120.592 | +0.21 | +11.66 | +23.03 |
| O15 | -119.811 | -0.57 | +15.63 | +27.66 |

The Madelung potentials are Ewald sums over point charges at the other nuclei. A higher one binds electrons more tightly, but it leaves out the atom's own charge and the shapes of its neighbours, so it need not follow small shifts. Their energy, E = ½ Σ qV, is -13.65 eV per atom with the Bader charges and -52.23 with the nominal ones.

## Thermal expansion and heat capacity of polymorph F1

The phonons here are calculated in the learned interatomic potential that was used for the structure search.

A harmonic crystal doesn't expand. A real one does because its frequencies change with strain, so that straining it can lower the phonons' free energy at the cost of some elastic energy. Two routes are taken. The first expands to first order about the static structure, which gives every direction. The second finds the least of the free energy over several volumes, which also gives the bulk modulus against temperature, but it keeps the static shape of the cell at each volume. Neither includes the change of frequency that the phonons' own amplitudes bring.

Polymorph F1's values are those of ordering F1-1 (C2/m, 44 atoms) alone. It stands for 98% of the weight at 300 K, which is its own and that of any other orderings that weren't calculated and are assigned to it. It is periodic, so disorder among the sites isn't included.

### Polymorph F1

The ordering (C2/m, 44 atoms) was taken from DFT and relaxed again in the learned potential, since phonons need a structure at rest in the forces that are used. Its volume went from 12.658 to 12.833 Å³ per atom, a change of 1.4%, and the furthest that an atom moved within the cell was 0.164 Å. The conventional cell is then a = 15.028, b = 3.650 and c = 20.866 Å, with α = 90.0°, β = 99.3° and γ = 90.0°.

The force constants come from moving each of the 44 atoms of the primitive cell by ±0.02 Å along three axes, in a supercell of 2552 atoms. On a mesh of 16×8×2 wave vectors, which avoids Γ, the frequencies reach 31.45 THz and average 12.31 THz. The lowest is 0.31 THz, so none on this mesh is imaginary.

The softest interpolated modes were calculated again in supercells that hold their wave vectors, which are given in the conventional cell's reciprocal axes.

| q | Atoms in the supercell | Lowest mode as interpolated (THz) | Calculated directly (THz) |
| --- | --- | --- | --- |
| (1/5, 0, 1/5) | 440 | 0.37i | 0.53 |
| (−1/4, 0, −1/8) | 352 | 0.35i | 0.60 |

The mesh's modes are spread as follows, per atom of the crystal. Each mode is divided among the elements by their shares of its kinetic energy.

| Frequency (THz) | All | O | Ca | Ti | V |
| --- | --- | --- | --- | --- | --- |
| 0.00 to 1.05 | 0.0051 | 0.0021 | 0.0003 | 0.0008 | 0.0019 |
| 1.05 to 2.10 | 0.0469 | 0.0221 | 0.0073 | 0.0043 | 0.0132 |
| 2.10 to 3.15 | 0.1270 | 0.0661 | 0.0124 | 0.0156 | 0.0328 |
| 3.15 to 4.19 | 0.2111 | 0.1216 | 0.0156 | 0.0269 | 0.0471 |
| 4.19 to 5.24 | 0.1658 | 0.0914 | 0.0179 | 0.0213 | 0.0352 |
| 5.24 to 6.29 | 0.1882 | 0.1051 | 0.0178 | 0.0255 | 0.0399 |
| 6.29 to 7.34 | 0.2005 | 0.1271 | 0.0183 | 0.0205 | 0.0345 |
| 7.34 to 8.39 | 0.2138 | 0.1268 | 0.0191 | 0.0300 | 0.0379 |
| 8.39 to 9.44 | 0.2042 | 0.1364 | 0.0133 | 0.0173 | 0.0371 |
| 9.44 to 10.48 | 0.1701 | 0.1228 | 0.0062 | 0.0129 | 0.0283 |
| 10.48 to 11.53 | 0.1763 | 0.1318 | 0.0041 | 0.0127 | 0.0277 |
| 11.53 to 12.58 | 0.1882 | 0.1279 | 0.0025 | 0.0131 | 0.0448 |
| 12.58 to 13.63 | 0.1277 | 0.0805 | 0.0004 | 0.0133 | 0.0335 |
| 13.63 to 14.68 | 0.0774 | 0.0557 | 0.0000 | 0.0116 | 0.0101 |
| 14.68 to 15.73 | 0.0929 | 0.0718 | 0.0001 | 0.0101 | 0.0109 |
| 15.73 to 16.77 | 0.0975 | 0.0811 | 0.0002 | 0.0075 | 0.0087 |
| 16.77 to 17.82 | 0.0373 | 0.0315 | 0.0001 | 0.0017 | 0.0040 |
| 17.82 to 18.87 | 0.0353 | 0.0289 | 0.0001 | 0.0019 | 0.0044 |
| 18.87 to 19.92 | 0.0639 | 0.0499 | 0.0001 | 0.0062 | 0.0077 |
| 19.92 to 20.97 | 0.0410 | 0.0332 | 0.0000 | 0.0058 | 0.0019 |
| 20.97 to 22.02 | 0.0389 | 0.0313 | 0.0001 | 0.0052 | 0.0023 |
| 22.02 to 23.06 | 0.0483 | 0.0421 | 0.0001 | 0.0018 | 0.0043 |
| 23.06 to 24.11 | 0.0774 | 0.0678 | 0.0001 | 0.0018 | 0.0077 |
| 24.11 to 25.16 | 0.0190 | 0.0160 | 0.0000 | 0.0008 | 0.0022 |
| 25.16 to 26.21 | 0.0568 | 0.0469 | 0.0000 | 0.0012 | 0.0087 |
| 26.21 to 27.26 | 0.0662 | 0.0536 | 0.0000 | 0.0010 | 0.0115 |
| 27.26 to 28.31 | 0.0412 | 0.0338 | 0.0000 | 0.0009 | 0.0065 |
| 28.31 to 29.35 | 0.0989 | 0.0760 | 0.0000 | 0.0002 | 0.0226 |
| 29.35 to 30.40 | 0.0625 | 0.0483 | 0.0000 | 0.0005 | 0.0137 |
| 30.40 to 31.45 | 0.0206 | 0.0159 | 0.0000 | 0.0003 | 0.0044 |

#### Heat capacity and entropy

With x = hν/kT, a mode adds k·x²eˣ/(eˣ − 1)² to the heat capacity, k[x/(eˣ − 1) − ln(1 − e⁻ˣ)] to the entropy, and hν/2 + kT ln(1 − e⁻ˣ) to the free energy. These are averaged over the mesh, and given per atom. The mean square frequency is 213.08 THz², which corresponds to a Debye temperature of (h/k)·√(5⟨ν²⟩/3) = 904 K.

| T (K) | Free energy (meV) | Energy (meV) | Entropy (k) | Cv (k) | Cv (J/(g K)) |
| --- | --- | --- | --- | --- | --- |
| 0 | 76.36 | 76.36 | 0.0000 | 0.0000 | 0.0000 |
| 30 | 76.34 | 76.43 | 0.0322 | 0.0933 | 0.0294 |
| 40 | 76.30 | 76.54 | 0.0708 | 0.1824 | 0.0576 |
| 50 | 76.22 | 76.74 | 0.1224 | 0.2859 | 0.0902 |
| 75 | 75.78 | 77.66 | 0.2915 | 0.5702 | 0.1800 |
| 100 | 74.94 | 79.20 | 0.4946 | 0.8526 | 0.2691 |
| 125 | 73.64 | 81.32 | 0.7130 | 1.1088 | 0.3499 |
| 150 | 71.86 | 83.95 | 0.9354 | 1.3322 | 0.4205 |
| 200 | 66.89 | 90.50 | 1.3703 | 1.6908 | 0.5336 |
| 250 | 60.09 | 98.39 | 1.7778 | 1.9589 | 0.6182 |
| 300 | 51.61 | 107.29 | 2.1537 | 2.1616 | 0.6822 |
| 350 | 41.58 | 116.95 | 2.4991 | 2.3164 | 0.7311 |
| 400 | 30.12 | 127.20 | 2.8165 | 2.4356 | 0.7687 |
| 450 | 17.34 | 137.90 | 3.1090 | 2.5284 | 0.7980 |
| 500 | 3.36 | 148.96 | 3.3793 | 2.6015 | 0.8211 |
| 600 | −27.90 | 171.86 | 3.8636 | 2.7066 | 0.8542 |
| 700 | −63.05 | 195.51 | 4.2864 | 2.7762 | 0.8762 |
| 800 | −101.63 | 219.65 | 4.6604 | 2.8243 | 0.8914 |
| 900 | −143.26 | 244.14 | 4.9952 | 2.8587 | 0.9023 |
| 1000 | −187.63 | 268.89 | 5.2977 | 2.8841 | 0.9103 |

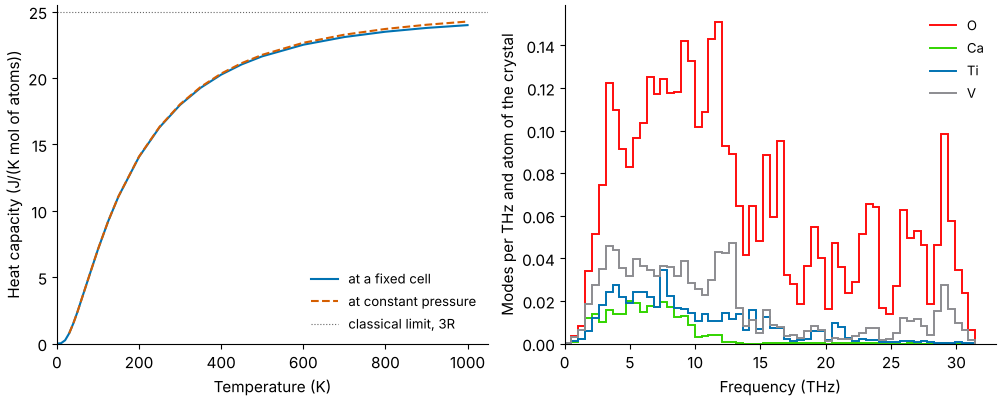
The lattice's heat capacity in F1 (left), and the density of the phonons from which it comes, divided among the elements by their shares of each mode's kinetic energy (right).

#### Stiffness

The cell was strained by ±0.6% in each of the six Voigt directions, with shears as engineering strains, and its atoms were relaxed each time. x, y and z are the Cartesian axes in which the conventional cell's unit vectors are a = (1.000, 0.000, 0.000), b = (0.000, 1.000, 0.000), c = (−0.162, 0.000, 0.987). Stresses are in GPa, and positive in tension.

| Strain | xx | yy | zz | yz | xz | xy | Energy (meV/atom) | Largest shift (Å) |
| --- | --- | --- | --- | --- | --- | --- | --- | --- |
| +xx | 0.640 | 0.285 | 0.274 | 0.000 | 0.011 | 0.000 | 0.154 | 0.033 |
| −xx | −0.658 | −0.281 | −0.287 | 0.000 | −0.010 | 0.000 | 0.157 | 0.031 |
| +yy | 0.281 | 1.431 | 0.239 | 0.000 | 0.059 | 0.000 | 0.347 | 0.022 |
| −yy | −0.286 | −1.449 | −0.252 | 0.000 | −0.055 | 0.000 | 0.350 | 0.024 |
| +zz | 0.272 | 0.241 | 0.605 | 0.000 | 0.070 | 0.000 | 0.146 | 0.030 |
| −zz | −0.289 | −0.249 | −0.624 | 0.000 | −0.074 | 0.000 | 0.149 | 0.031 |
| +yz | 0.002 | 0.003 | 0.004 | 0.143 | 0.002 | 0.007 | 0.036 | 0.030 |
| −yz | 0.002 | 0.003 | 0.004 | −0.143 | 0.002 | −0.007 | 0.036 | 0.030 |
| +xz | 0.010 | 0.058 | 0.071 | 0.000 | 0.219 | 0.000 | 0.055 | 0.025 |
| −xz | −0.011 | −0.057 | −0.074 | 0.000 | −0.215 | 0.000 | 0.054 | 0.025 |
| +xy | 0.001 | 0.000 | 0.001 | 0.007 | 0.001 | 0.328 | 0.081 | 0.010 |
| −xy | 0.001 | 0.000 | 0.001 | −0.007 | 0.001 | −0.328 | 0.081 | 0.010 |

Each column of the stiffness is the difference between two such stresses over 0.012. So C₁₁ = (0.640 − (−0.658))/0.012 = 108.2 GPa. Making the matrix symmetric and giving it the relaxed structure's symmetry changes no entry by more than 0.1 GPa.

| C (GPa) | xx | yy | zz | yz | xz | xy |
| --- | --- | --- | --- | --- | --- | --- |
| xx | 108.2 | 47.2 | 46.8 | 0.0 | 1.7 | 0.0 |
| yy | 47.2 | 240.0 | 40.9 | 0.0 | 9.6 | 0.0 |
| zz | 46.8 | 40.9 | 102.4 | 0.0 | 12.1 | 0.0 |
| yz | 0.0 | 0.0 | 0.0 | 23.8 | 0.0 | 1.2 |
| xz | 1.7 | 9.6 | 12.1 | 0.0 | 36.2 | 0.0 |
| xy | 0.0 | 0.0 | 0.0 | 1.2 | 0.0 | 54.7 |

Its least eigenvalue is 23.8 GPa, so it resists every strain. Its inverse is the compliance S, and one over the sum of S's upper left nine entries is the static bulk modulus under even pressure, 69.8 GPa.

#### Grüneisen parameters

The force constants were calculated again in each of the twelve strained cells. A mode with eigenvector e and angular frequency ω then has γᵢ = −⟨e|∂D/∂εᵢ|e⟩/(2ω²) = −∂ln ω/∂εᵢ, where D is the dynamical matrix, and its volume parameter is the mean of γ along x, y and z. The optical modes at Γ are these. Each tensor is given the relaxed structure's symmetry, since a supercell can have less. Modes within 0.005 THz share their mean. No separate long-range electric term is added to the phonons, so the splitting of longitudinal from transverse optical modes is missing at Γ and rough near it.

| Mode | THz | Mostly | γ xx | γ yy | γ zz | γ volume |
| --- | --- | --- | --- | --- | --- | --- |
| 4 | 1.22 | V 43% | −1.75 | −1.77 | −4.18 | −2.57 |
| 5 | 1.44 | V 39% | 0.03 | 0.54 | 0.55 | 0.37 |
| 6 | 1.52 | O 40% | 2.75 | 0.97 | 1.82 | 1.84 |
| 7 | 1.64 | O 46% | 1.42 | 1.05 | 2.06 | 1.51 |
| 8 | 2.15 | V 34% | −0.51 | 2.66 | −1.24 | 0.31 |
| 9 | 2.20 | O 47% | 1.39 | 0.92 | 1.14 | 1.15 |
| 10 | 2.27 | O 45% | 1.22 | −0.05 | 2.94 | 1.37 |
| 11 | 2.55 | O 57% | 1.03 | 0.79 | 1.46 | 1.09 |
| 12 | 3.05 | V 38% | −1.19 | 5.72 | −1.04 | 1.16 |
| 13 | 3.10 | O 72% | −1.87 | −4.03 | 2.42 | −1.16 |
| 14 | 3.25 | O 76% | −1.93 | −3.21 | 1.12 | −1.34 |
| 15 | 3.28 | O 52% | −0.07 | −2.46 | 1.67 | −0.29 |
| 16 | 3.57 | V 61% | −0.09 | 3.64 | −0.91 | 0.88 |
| 17 | 3.60 | O 45% | 4.68 | 0.68 | 1.69 | 2.35 |
| 18 | 3.79 | O 63% | −0.70 | −0.55 | 1.39 | 0.05 |
| 19 | 3.82 | Ti 41% | 0.80 | 9.40 | 0.91 | 3.70 |
| 20 | 3.84 | Ti 49% | 1.08 | 11.21 | 0.60 | 4.30 |
| 21 | 3.85 | O 56% | 2.60 | 1.30 | 1.68 | 1.86 |
| 22 | 3.95 | O 74% | −0.59 | −4.28 | 1.78 | −1.03 |
| 23 | 4.13 | O 43% | 3.68 | −1.12 | 1.57 | 1.38 |
| 24 | 4.42 | Ti 42% | −0.38 | 6.66 | −1.82 | 1.49 |
| 25 | 4.46 | O 48% | 1.45 | 0.25 | 1.64 | 1.11 |
| 26 | 4.77 | Ti 59% | 0.03 | 4.92 | −0.49 | 1.49 |
| 27 | 4.88 | Ca 53% | 0.71 | 0.89 | −0.32 | 0.43 |
| 28 | 4.96 | Ca 56% | 0.57 | 0.90 | −0.82 | 0.22 |
| 29 | 5.31 | O 57% | 2.68 | 1.39 | 1.65 | 1.91 |
| 30 | 5.36 | O 51% | 2.15 | 1.16 | 0.80 | 1.37 |
| 31 | 5.37 | V 73% | 1.08 | 4.26 | 0.33 | 1.89 |
| 32 | 5.42 | V 77% | 0.97 | 4.61 | 0.27 | 1.95 |
| 33 | 5.52 | O 33% | 1.51 | 0.26 | 1.40 | 1.06 |
| 34 | 5.72 | O 39% | 0.71 | 0.58 | −0.55 | 0.25 |
| 35 | 5.72 | O 59% | 1.34 | −0.92 | 0.89 | 0.44 |
| 36 | 5.89 | O 76% | 1.26 | −0.03 | 1.14 | 0.79 |
| 37 | 6.49 | O 87% | −0.96 | 0.25 | −0.44 | −0.39 |
| 38 | 6.52 | O 90% | −0.79 | 0.15 | −0.51 | −0.38 |
| 39 | 6.71 | O 51% | 1.76 | 0.95 | 2.43 | 1.71 |
| 40 | 6.74 | O 47% | 2.30 | 1.84 | 1.87 | 2.01 |
| 41 | 6.93 | O 84% | −0.96 | 1.22 | −0.43 | −0.06 |
| 42 | 6.93 | O 59% | 1.44 | 0.40 | 0.31 | 0.71 |
| 43 | 7.00 | O 52% | 0.88 | −0.45 | 0.05 | 0.16 |
| 44 | 7.22 | O 74% | −1.15 | 1.29 | −0.93 | −0.26 |
| 45 | 7.23 | O 75% | −0.84 | 1.29 | −0.53 | −0.02 |
| 46 | 7.23 | O 80% | −0.84 | 1.29 | −0.53 | −0.02 |
| 47 | 7.44 | Ti 44% | 1.32 | 0.25 | 1.08 | 0.88 |
| 48 | 7.48 | O 87% | 1.20 | −1.50 | 0.48 | 0.06 |
| 49 | 7.54 | O 61% | 1.45 | 0.76 | 1.56 | 1.26 |
| 50 | 7.69 | O 63% | 1.47 | −1.47 | 0.77 | 0.26 |
| 51 | 8.02 | O 60% | 1.06 | −0.03 | 1.37 | 0.80 |
| 52 | 8.03 | O 87% | 2.42 | −2.08 | 1.10 | 0.48 |
| 53 | 8.40 | O 90% | −0.36 | 1.67 | 0.00 | 0.44 |
| 54 | 8.51 | O 71% | −1.81 | 1.45 | −0.75 | −0.37 |
| 55 | 8.53 | O 72% | −1.78 | 1.37 | −0.74 | −0.38 |
| 56 | 8.53 | O 62% | 0.60 | −0.08 | 0.86 | 0.46 |
| 57 | 8.57 | O 83% | −0.25 | 1.69 | 0.03 | 0.49 |
| 58 | 8.61 | O 69% | 1.22 | −0.30 | 1.33 | 0.75 |
| 59 | 8.71 | O 69% | 1.27 | −0.96 | 1.21 | 0.51 |
| 60 | 8.81 | O 90% | −0.17 | 1.06 | −0.16 | 0.24 |
| 61 | 8.82 | O 92% | −0.03 | 0.88 | 0.06 | 0.30 |
| 62 | 8.85 | O 50% | 1.59 | 0.77 | 2.03 | 1.46 |
| 63 | 8.91 | O 80% | 0.20 | 0.68 | 0.64 | 0.51 |
| 64 | 8.97 | O 91% | 0.08 | 1.16 | 0.36 | 0.53 |
| 65 | 9.00 | O 82% | 0.10 | 2.00 | 0.33 | 0.81 |
| 66 | 9.21 | O 78% | 0.12 | 0.99 | 0.55 | 0.55 |
| 67 | 9.51 | O 69% | 1.49 | 0.84 | 1.89 | 1.41 |
| 68 | 9.71 | O 75% | 0.71 | 0.72 | 1.23 | 0.89 |
| 69 | 9.79 | O 63% | 0.82 | 0.68 | 1.20 | 0.90 |
| 70 | 9.97 | O 65% | 1.03 | 0.06 | 1.00 | 0.70 |
| 71 | 10.09 | O 96% | 0.78 | 1.68 | −0.36 | 0.70 |
| 72 | 10.15 | O 96% | 0.84 | 1.76 | −0.28 | 0.77 |
| 73 | 10.49 | O 82% | 0.49 | −0.36 | 0.16 | 0.10 |
| 74 | 10.53 | O 51% | 0.28 | −0.31 | 0.89 | 0.28 |
| 75 | 10.81 | O 76% | 1.41 | 2.34 | 0.04 | 1.26 |
| 76 | 10.82 | O 76% | 1.41 | 2.28 | 0.07 | 1.25 |
| 77 | 10.84 | O 82% | 0.87 | 0.64 | 1.15 | 0.89 |
| 78 | 10.92 | O 85% | 0.72 | −0.03 | 0.53 | 0.41 |
| 79 | 11.07 | O 75% | 0.49 | 0.42 | 0.49 | 0.47 |
| 80 | 11.55 | O 80% | 0.09 | −0.03 | 0.28 | 0.11 |
| 81 | 11.58 | O 96% | 0.89 | 0.51 | 0.28 | 0.56 |
| 82 | 11.79 | O 80% | 0.92 | 0.46 | 1.15 | 0.85 |
| 83 | 11.90 | O 78% | 0.28 | 0.49 | 0.22 | 0.33 |
| 84 | 12.32 | O 65% | 0.37 | 0.32 | 0.29 | 0.33 |
| 85 | 12.99 | O 90% | 1.18 | 6.37 | 1.11 | 2.89 |
| 86 | 13.00 | O 61% | 0.74 | 0.38 | 0.39 | 0.50 |
| 87 | 13.08 | O 92% | 1.19 | 6.06 | 1.19 | 2.81 |
| 88 | 13.14 | O 56% | 0.87 | 0.25 | 0.51 | 0.54 |
| 89 | 13.20 | O 63% | 0.39 | 0.21 | 0.27 | 0.29 |
| 90 | 13.56 | O 83% | 0.91 | −0.07 | 0.36 | 0.40 |
| 91 | 13.89 | O 91% | 0.57 | 4.79 | 0.66 | 2.01 |
| 92 | 13.98 | O 81% | 0.93 | 0.70 | 0.48 | 0.70 |
| 93 | 14.05 | O 59% | 0.83 | 0.27 | 0.42 | 0.50 |
| 94 | 14.96 | O 91% | 0.04 | −0.16 | 0.53 | 0.14 |
| 95 | 15.06 | O 89% | 1.19 | 4.89 | 0.56 | 2.21 |
| 96 | 15.09 | O 89% | 0.12 | −0.31 | 0.26 | 0.02 |
| 97 | 15.63 | O 89% | 0.54 | 4.24 | 0.18 | 1.65 |
| 98 | 15.64 | O 89% | 0.56 | 4.22 | 0.19 | 1.65 |
| 99 | 15.71 | O 80% | 0.15 | −0.13 | 0.49 | 0.17 |
| 100 | 16.32 | O 82% | 0.40 | 0.42 | 0.53 | 0.45 |
| 101 | 16.59 | O 61% | 0.50 | 0.05 | 0.37 | 0.31 |
| 102 | 17.05 | O 99% | 0.29 | −0.24 | 0.29 | 0.11 |
| 103 | 17.06 | O 99% | 0.27 | −0.26 | 0.27 | 0.10 |
| 104 | 17.14 | O 74% | 0.18 | −0.16 | 0.79 | 0.27 |
| 105 | 18.79 | O 98% | 0.45 | 2.89 | 0.75 | 1.36 |
| 106 | 18.79 | O 98% | 0.45 | 2.89 | 0.75 | 1.36 |
| 107 | 18.83 | O 72% | 0.14 | −0.55 | 0.24 | −0.05 |
| 108 | 19.37 | O 73% | 0.24 | −0.51 | 0.25 | 0.00 |
| 109 | 20.27 | O 97% | 0.21 | 3.13 | 0.52 | 1.29 |
| 110 | 20.60 | O 78% | 0.36 | 0.19 | 0.03 | 0.19 |
| 111 | 20.78 | O 98% | 0.41 | 2.95 | 0.40 | 1.25 |
| 112 | 20.98 | O 81% | 0.46 | 0.32 | 0.14 | 0.31 |
| 113 | 21.39 | O 79% | 0.76 | 0.39 | 0.67 | 0.61 |
| 114 | 21.77 | O 71% | 0.70 | 0.35 | 0.65 | 0.57 |
| 115 | 22.61 | O 98% | 0.30 | 2.84 | 0.09 | 1.08 |
| 116 | 22.62 | O 98% | 0.31 | 2.83 | 0.10 | 1.08 |
| 117 | 23.82 | O 82% | 0.15 | 0.52 | 0.68 | 0.45 |
| 118 | 24.74 | O 83% | 0.36 | 0.40 | 0.40 | 0.39 |
| 119 | 25.31 | O 81% | 0.52 | 0.10 | 0.10 | 0.24 |
| 120 | 25.34 | O 76% | 0.64 | 0.06 | 0.10 | 0.27 |
| 121 | 27.06 | O 71% | 0.41 | 0.04 | 0.13 | 0.19 |
| 122 | 27.43 | O 81% | 0.37 | 0.24 | 0.32 | 0.31 |
| 123 | 27.73 | O 76% | 0.34 | 0.11 | 0.17 | 0.21 |
| 124 | 28.19 | O 84% | 0.49 | 0.36 | 0.36 | 0.40 |
| 125 | 28.90 | O 72% | 0.12 | 0.36 | 0.39 | 0.29 |
| 126 | 28.92 | O 77% | 0.10 | 0.37 | 0.33 | 0.27 |
| 127 | 29.18 | O 79% | 0.13 | 0.33 | 0.30 | 0.25 |
| 128 | 29.19 | O 78% | 0.13 | 0.33 | 0.30 | 0.25 |
| 129 | 30.31 | O 77% | 0.27 | 0.42 | 0.32 | 0.34 |
| 130 | 30.53 | O 77% | 0.30 | 0.40 | 0.38 | 0.36 |
| 131 | 30.76 | O 74% | 0.09 | 0.27 | 0.32 | 0.23 |
| 132 | 30.77 | O 76% | 0.22 | 0.47 | 0.53 | 0.41 |

Over the whole mesh, with the branches numbered by frequency at each wave vector:

| Branch | Range (THz) | Mean γ | Its standard deviation | Heat capacity at 300 K (k) | Mostly |
| --- | --- | --- | --- | --- | --- |
| 1 | 0.31 to 2.34 | −2.81 | 2.49 | 0.993 | O 51% |
| 2 | 0.56 to 2.51 | −2.60 | 2.53 | 0.992 | O 50% |
| 3 | 0.89 to 2.95 | −0.91 | 1.05 | 0.988 | O 53% |
| 4 | 1.04 to 3.12 | −0.81 | 0.97 | 0.986 | O 54% |
| 5 | 1.26 to 3.37 | −0.30 | 0.75 | 0.984 | O 53% |
| 6 | 1.57 to 3.42 | −0.29 | 0.70 | 0.983 | O 53% |
| 7 | 1.76 to 3.48 | −0.18 | 0.70 | 0.981 | O 55% |
| 8 | 1.95 to 3.56 | −0.02 | 0.69 | 0.980 | O 57% |
| 9 | 2.13 to 3.66 | 0.07 | 0.69 | 0.979 | O 58% |
| 10 | 2.27 to 3.74 | −0.12 | 0.73 | 0.977 | O 58% |
| 11 | 2.67 to 3.86 | −0.29 | 0.80 | 0.975 | O 57% |
| 12 | 2.71 to 3.96 | 0.20 | 0.58 | 0.974 | O 57% |
| 13 | 2.84 to 4.13 | 0.00 | 0.71 | 0.972 | O 58% |
| 14 | 2.94 to 4.18 | 0.31 | 0.70 | 0.971 | O 57% |
| 15 | 3.12 to 4.32 | 0.34 | 0.67 | 0.969 | O 57% |
| 16 | 3.32 to 4.36 | 0.34 | 0.61 | 0.967 | O 57% |
| 17 | 3.38 to 4.46 | 0.46 | 0.55 | 0.965 | O 56% |
| 18 | 3.51 to 4.63 | 0.48 | 0.50 | 0.963 | O 57% |
| 19 | 3.82 to 4.90 | 0.57 | 0.54 | 0.960 | O 58% |
| 20 | 3.89 to 4.97 | 0.65 | 0.64 | 0.958 | O 59% |
| 21 | 3.98 to 5.22 | 0.68 | 0.63 | 0.954 | O 55% |
| 22 | 4.03 to 5.36 | 0.71 | 0.54 | 0.951 | O 55% |
| 23 | 4.11 to 5.46 | 0.60 | 0.46 | 0.949 | O 57% |
| 24 | 4.32 to 5.60 | 0.54 | 0.48 | 0.946 | O 54% |
| 25 | 4.49 to 5.68 | 0.77 | 0.38 | 0.942 | O 53% |
| 26 | 4.54 to 5.79 | 0.69 | 0.36 | 0.940 | O 52% |
| 27 | 4.62 to 5.98 | 0.57 | 0.35 | 0.938 | O 50% |
| 28 | 4.88 to 6.12 | 0.52 | 0.48 | 0.935 | O 51% |
| 29 | 4.93 to 6.16 | 0.49 | 0.39 | 0.933 | O 55% |
| 30 | 5.13 to 6.23 | 0.63 | 0.38 | 0.930 | O 55% |
| 31 | 5.35 to 6.35 | 0.66 | 0.44 | 0.927 | O 56% |
| 32 | 5.47 to 6.44 | 0.74 | 0.48 | 0.924 | O 55% |
| 33 | 5.53 to 6.54 | 0.60 | 0.50 | 0.921 | O 55% |
| 34 | 5.58 to 6.64 | 0.62 | 0.45 | 0.918 | O 56% |
| 35 | 5.85 to 6.74 | 0.45 | 0.41 | 0.915 | O 61% |
| 36 | 5.97 to 6.91 | 0.47 | 0.39 | 0.912 | O 65% |
| 37 | 6.35 to 7.00 | 0.38 | 0.34 | 0.909 | O 70% |
| 38 | 6.50 to 7.12 | 0.46 | 0.35 | 0.906 | O 65% |
| 39 | 6.58 to 7.34 | 0.60 | 0.33 | 0.903 | O 61% |
| 40 | 6.63 to 7.56 | 0.65 | 0.37 | 0.898 | O 60% |
| 41 | 6.75 to 7.72 | 0.55 | 0.32 | 0.895 | O 60% |
| 42 | 6.87 to 7.81 | 0.50 | 0.26 | 0.892 | O 60% |
| 43 | 6.99 to 7.85 | 0.54 | 0.21 | 0.890 | O 53% |
| 44 | 7.13 to 7.90 | 0.64 | 0.30 | 0.887 | O 55% |
| 45 | 7.23 to 8.04 | 0.52 | 0.39 | 0.884 | O 61% |
| 46 | 7.27 to 8.15 | 0.60 | 0.32 | 0.881 | O 64% |
| 47 | 7.34 to 8.35 | 0.76 | 0.26 | 0.877 | O 60% |
| 48 | 7.48 to 8.42 | 0.77 | 0.25 | 0.874 | O 59% |
| 49 | 7.56 to 8.49 | 0.74 | 0.26 | 0.872 | O 61% |
| 50 | 7.70 to 8.62 | 0.74 | 0.21 | 0.867 | O 60% |
| 51 | 7.86 to 8.86 | 0.72 | 0.25 | 0.862 | O 66% |
| 52 | 7.92 to 9.03 | 0.66 | 0.20 | 0.859 | O 67% |
| 53 | 8.01 to 9.09 | 0.83 | 0.39 | 0.855 | O 65% |
| 54 | 8.14 to 9.27 | 0.81 | 0.27 | 0.851 | O 64% |
| 55 | 8.25 to 9.40 | 0.73 | 0.26 | 0.847 | O 64% |
| 56 | 8.45 to 9.50 | 0.83 | 0.35 | 0.843 | O 64% |
| 57 | 8.58 to 9.69 | 0.72 | 0.25 | 0.840 | O 65% |
| 58 | 8.67 to 9.81 | 0.68 | 0.33 | 0.836 | O 68% |
| 59 | 8.70 to 9.89 | 0.64 | 0.27 | 0.834 | O 72% |
| 60 | 8.75 to 9.97 | 0.61 | 0.22 | 0.831 | O 72% |
| 61 | 8.85 to 10.29 | 0.49 | 0.26 | 0.825 | O 75% |
| 62 | 8.90 to 10.47 | 0.42 | 0.33 | 0.820 | O 75% |
| 63 | 8.95 to 10.83 | 0.57 | 0.26 | 0.815 | O 74% |
| 64 | 9.03 to 10.90 | 0.62 | 0.26 | 0.811 | O 75% |
| 65 | 9.20 to 11.03 | 0.67 | 0.26 | 0.807 | O 73% |
| 66 | 9.28 to 11.14 | 0.64 | 0.33 | 0.803 | O 73% |
| 67 | 9.50 to 11.25 | 0.78 | 0.39 | 0.800 | O 70% |
| 68 | 9.62 to 11.47 | 0.79 | 0.38 | 0.795 | O 67% |
| 69 | 9.87 to 11.66 | 0.68 | 0.21 | 0.790 | O 72% |
| 70 | 9.93 to 11.70 | 0.63 | 0.20 | 0.784 | O 76% |
| 71 | 9.98 to 11.86 | 0.76 | 0.32 | 0.781 | O 71% |
| 72 | 10.13 to 11.89 | 0.63 | 0.36 | 0.776 | O 70% |
| 73 | 10.34 to 11.99 | 0.66 | 0.30 | 0.772 | O 69% |
| 74 | 10.38 to 12.07 | 0.67 | 0.22 | 0.769 | O 71% |
| 75 | 10.54 to 12.08 | 0.71 | 0.26 | 0.766 | O 68% |
| 76 | 10.68 to 12.11 | 0.70 | 0.27 | 0.764 | O 70% |
| 77 | 10.69 to 12.15 | 0.84 | 0.22 | 0.760 | O 70% |
| 78 | 10.94 to 12.20 | 0.82 | 0.22 | 0.756 | O 72% |
| 79 | 11.10 to 12.28 | 0.74 | 0.14 | 0.751 | O 77% |
| 80 | 11.22 to 12.35 | 0.71 | 0.17 | 0.748 | O 76% |
| 81 | 11.53 to 12.46 | 0.73 | 0.28 | 0.743 | O 71% |
| 82 | 11.73 to 12.59 | 0.76 | 0.10 | 0.737 | O 68% |
| 83 | 11.88 to 12.70 | 0.66 | 0.22 | 0.731 | O 65% |
| 84 | 12.26 to 12.81 | 0.65 | 0.15 | 0.723 | O 67% |
| 85 | 12.62 to 13.02 | 0.75 | 0.27 | 0.713 | O 57% |
| 86 | 12.69 to 13.19 | 0.87 | 0.37 | 0.710 | O 62% |
| 87 | 12.82 to 13.43 | 0.84 | 0.40 | 0.703 | O 64% |
| 88 | 12.93 to 13.53 | 0.80 | 0.33 | 0.698 | O 64% |
| 89 | 13.02 to 13.99 | 0.57 | 0.46 | 0.687 | O 66% |
| 90 | 13.49 to 14.10 | 0.41 | 0.28 | 0.679 | O 76% |
| 91 | 13.70 to 14.66 | 0.58 | 0.31 | 0.659 | O 68% |
| 92 | 13.77 to 14.73 | 0.68 | 0.37 | 0.654 | O 68% |
| 93 | 14.36 to 15.24 | 0.42 | 0.43 | 0.640 | O 80% |
| 94 | 14.56 to 15.30 | 0.30 | 0.28 | 0.635 | O 80% |
| 95 | 15.06 to 15.74 | 0.63 | 0.60 | 0.618 | O 83% |
| 96 | 15.22 to 16.10 | 0.36 | 0.27 | 0.610 | O 80% |
| 97 | 15.48 to 16.51 | 0.43 | 0.43 | 0.598 | O 79% |
| 98 | 15.54 to 16.66 | 0.40 | 0.39 | 0.595 | O 81% |
| 99 | 15.59 to 16.79 | 0.48 | 0.42 | 0.589 | O 80% |
| 100 | 15.66 to 17.01 | 0.40 | 0.30 | 0.582 | O 76% |
| 101 | 16.17 to 17.44 | 0.71 | 0.38 | 0.567 | O 85% |
| 102 | 16.28 to 17.65 | 0.63 | 0.39 | 0.563 | O 87% |
| 103 | 17.07 to 19.07 | 0.71 | 0.33 | 0.516 | O 83% |
| 104 | 17.11 to 19.26 | 0.71 | 0.16 | 0.502 | O 77% |
| 105 | 18.26 to 19.63 | 0.66 | 0.28 | 0.486 | O 78% |
| 106 | 18.56 to 19.85 | 0.72 | 0.27 | 0.477 | O 77% |
| 107 | 18.65 to 20.85 | 0.73 | 0.22 | 0.456 | O 81% |
| 108 | 19.23 to 21.13 | 0.71 | 0.29 | 0.444 | O 81% |
| 109 | 19.99 to 22.45 | 0.83 | 0.11 | 0.420 | O 85% |
| 110 | 20.47 to 22.47 | 0.74 | 0.14 | 0.409 | O 80% |
| 111 | 20.67 to 23.12 | 0.74 | 0.10 | 0.380 | O 83% |
| 112 | 20.95 to 23.51 | 0.78 | 0.07 | 0.372 | O 86% |
| 113 | 21.45 to 23.59 | 0.76 | 0.08 | 0.364 | O 86% |
| 114 | 21.89 to 23.72 | 0.79 | 0.08 | 0.351 | O 87% |
| 115 | 22.65 to 24.02 | 0.84 | 0.10 | 0.344 | O 90% |
| 116 | 22.67 to 24.34 | 0.80 | 0.09 | 0.336 | O 89% |
| 117 | 23.46 to 25.86 | 0.47 | 0.09 | 0.308 | O 83% |
| 118 | 24.79 to 25.94 | 0.43 | 0.06 | 0.293 | O 82% |
| 119 | 25.34 to 26.14 | 0.37 | 0.16 | 0.281 | O 81% |
| 120 | 25.55 to 26.95 | 0.44 | 0.11 | 0.271 | O 83% |
| 121 | 26.30 to 27.11 | 0.23 | 0.08 | 0.262 | O 78% |
| 122 | 26.55 to 27.54 | 0.19 | 0.09 | 0.255 | O 79% |
| 123 | 27.10 to 27.96 | 0.40 | 0.10 | 0.245 | O 85% |
| 124 | 27.16 to 28.32 | 0.46 | 0.06 | 0.239 | O 83% |
| 125 | 28.53 to 29.12 | 0.29 | 0.02 | 0.217 | O 75% |
| 126 | 28.54 to 29.31 | 0.31 | 0.02 | 0.216 | O 74% |
| 127 | 28.79 to 29.50 | 0.27 | 0.04 | 0.210 | O 78% |
| 128 | 28.81 to 29.80 | 0.30 | 0.04 | 0.208 | O 77% |
| 129 | 29.16 to 30.28 | 0.35 | 0.05 | 0.202 | O 79% |
| 130 | 29.19 to 30.65 | 0.31 | 0.06 | 0.197 | O 76% |
| 131 | 29.43 to 30.83 | 0.38 | 0.03 | 0.192 | O 79% |
| 132 | 29.48 to 31.45 | 0.37 | 0.02 | 0.187 | O 78% |

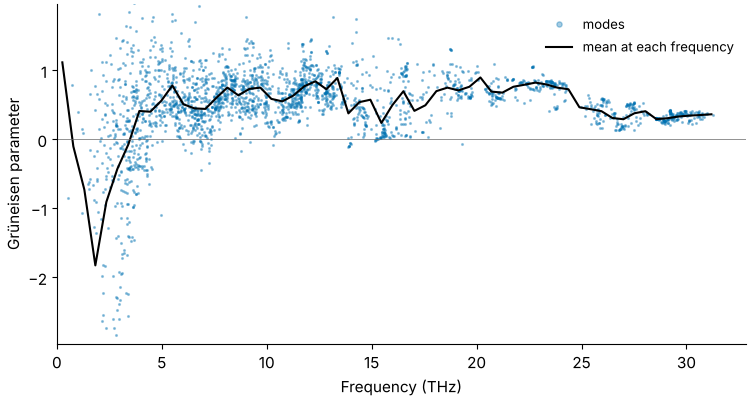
The volume Grüneisen parameters of 2,500 modes of F1 picked at random from the mesh, of which 27 lie outside the plot. A positive one softens as the crystal swells. Modes with a negative one hold 12.2% of the heat capacity at 300 K.

#### Expansion to first order

Warming at a fixed cell builds up a thermal pressure, positive in compression, whose slope with temperature is Σ c·γᵢ/V over the modes, where c is a mode's heat capacity. Letting the cell yield turns that into α = S·Σ c·γ/V. At 300 K, Cv = 2.1616 k per atom and V = 12.833 Å³ per atom, so Cv/V = 2.3255 MPa/K.

| Direction | γ, weighted by heat capacity | Thermal pressure's slope (MPa/K) | α (10⁻⁶/K) |
| --- | --- | --- | --- |
| xx | 0.448 | 1.043 | 4.57 |
| yy | 0.359 | 0.835 | 1.13 |
| zz | 0.541 | 1.257 | 10.97 |
| yz | 0.000 | 0.000 | 0.00 |
| xz | −0.098 | −0.227 | −10.44 |
| xy | 0.000 | 0.000 | 0.00 |

The first three add up to a volume coefficient of 16.7×10⁻⁶/K, and the shears are engineering strains. The tensor's principal values are 1.1, 1.6, 13.9×10⁻⁶/K. Zero-point motion alone swells the static cell by 0.65% in volume. The heat capacity at constant pressure adds T·V·α·C·α, which is 0.0061 k per atom at 300 K.

| T (K) | γ = αBV/Cv | α along a (10⁻⁶/K) | along b | along c | α volume | Volume over the static one (%) | Cp (J/(K mol of atoms)) |
| --- | --- | --- | --- | --- | --- | --- | --- |
| 30 | −0.143 | −1.26 | −0.66 | 1.94 | −0.21 | 0.653 | 0.776 |
| 40 | 0.042 | −1.45 | −1.10 | 3.04 | 0.12 | 0.652 | 1.517 |
| 50 | 0.169 | −1.32 | −1.44 | 4.03 | 0.74 | 0.653 | 2.378 |
| 75 | 0.341 | −0.44 | −1.83 | 6.09 | 2.99 | 0.657 | 4.743 |
| 100 | 0.417 | 0.57 | −1.74 | 7.69 | 5.48 | 0.668 | 7.094 |
| 125 | 0.456 | 1.48 | −1.43 | 8.92 | 7.78 | 0.685 | 9.227 |
| 150 | 0.476 | 2.23 | −1.02 | 9.86 | 9.77 | 0.707 | 11.088 |
| 200 | 0.494 | 3.34 | −0.19 | 11.14 | 12.87 | 0.764 | 14.081 |
| 250 | 0.499 | 4.07 | 0.54 | 11.94 | 15.07 | 0.834 | 16.323 |
| 300 | 0.500 | 4.57 | 1.13 | 12.47 | 16.67 | 0.913 | 18.023 |
| 350 | 0.500 | 4.93 | 1.58 | 12.84 | 17.84 | 1.000 | 19.325 |
| 400 | 0.499 | 5.18 | 1.94 | 13.12 | 18.72 | 1.091 | 20.333 |
| 450 | 0.498 | 5.37 | 2.22 | 13.32 | 19.39 | 1.187 | 21.120 |
| 500 | 0.497 | 5.52 | 2.43 | 13.48 | 19.91 | 1.285 | 21.744 |
| 600 | 0.495 | 5.72 | 2.75 | 13.70 | 20.65 | 1.488 | 22.649 |
| 700 | 0.494 | 5.84 | 2.95 | 13.84 | 21.13 | 1.697 | 23.260 |
| 800 | 0.493 | 5.93 | 3.09 | 13.94 | 21.46 | 1.910 | 23.691 |
| 900 | 0.492 | 5.99 | 3.20 | 14.01 | 21.69 | 2.126 | 24.008 |
| 1000 | 0.492 | 6.04 | 3.27 | 14.06 | 21.86 | 2.344 | 24.249 |

Under 30 K the mesh is too coarse for the few modes that count.

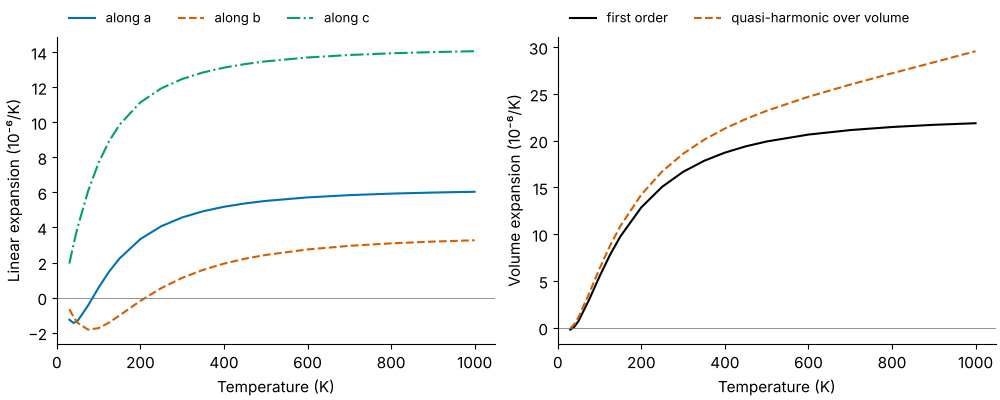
The coefficients of thermal expansion of F1, along the conventional cell's axes to first order (left) and of its volume (right). The quasi-harmonic curve ends where its least free energy leaves the volumes in the fit, or at 1,000 K.

#### The quasi-harmonic approximation over volume

At each of these volumes the cell's shape and the atoms were relaxed in the static potential, and the phonons were calculated again. Energies are in meV per atom, the static one being measured from the static minimum.

| Change (%) | Volume (Å³/atom) | Static energy | Static pressure (GPa) | Lowest mode (THz) | Mean (THz) | Phonons' free energy at 0 K | 300 K | 600 K | 900 K | In the fit |
| --- | --- | --- | --- | --- | --- | --- | --- | --- | --- | --- |
| −3.5 | 12.384 | 3.60 | 2.577 | 0.35 | 12.514 | 77.63 | 53.28 | −25.23 | −139.47 | yes |
| −2.0 | 12.577 | 1.16 | 1.466 | 0.33 | 12.428 | 77.10 | 52.59 | −26.33 | −141.02 | yes |
| −1.0 | 12.705 | 0.28 | 0.718 | 0.34 | 12.369 | 76.73 | 52.11 | −27.09 | −142.11 | yes |
| 0.0 | 12.833 | 0.00 | 0.000 | 0.33 | 12.310 | 76.36 | 51.61 | −27.90 | −143.26 | yes |
| 1.0 | 12.962 | 0.27 | −0.678 | 0.31 | 12.252 | 76.00 | 51.10 | −28.73 | −144.45 | yes |
| 2.0 | 13.090 | 1.08 | −1.315 | 0.29 | 12.194 | 75.65 | 50.57 | −29.62 | −145.74 | yes |
| 3.5 | 13.283 | 3.19 | −2.193 | 0.28 | 12.111 | 75.13 | 49.76 | −30.99 | −147.70 | yes |
| 5.0 | 13.475 | 6.31 | −2.978 | 0.22 | 12.036 | 74.66 | 49.02 | −32.24 | −149.51 | yes |
| 7.0 | 13.732 | 11.82 | −3.856 | 0.17i | 11.938 | 74.06 | 47.83 | −34.34 | −152.57 | no |
| 9.5 | 14.053 | 20.07 | −4.233 | 0.79i | 11.899 | 73.82 | 47.14 | −35.60 | −154.37 | no |

Modes that are imaginary or under 0.1 THz are left out of the sums, and take their entropy with them. So the fit uses the longest run of volumes round the static one in which a real lowest mode keeps a third of its frequency, the share that is left out changes by under 0.05%, the cell relaxed, and the results lie on smooth curves.

The static energy is fitted by a third-order Birch–Murnaghan curve, which gives the calculated pressures within 0.08 GPa, and the phonons' free energy by a parabola, which misses it at 300 K by at most 0.040 meV per atom. Their sum F is least at the equilibrium volume. There B = V·∂²F/∂V², α = (∂s/∂V)/B with s the entropy, and Cp = Cv + T·V·B·α².

| T (K) | Volume (Å³/atom) | B (GPa) | α volume (10⁻⁶/K) | The same to first order | Cp (J/(K mol of atoms)) |
| --- | --- | --- | --- | --- | --- |
| 0 | 12.9165 | 67.5 | 0.0 | 0.0 | 0.000 |
| 50 | 12.9165 | 67.4 | 1.2 | 0.7 | 2.393 |
| 75 | 12.9174 | 67.2 | 3.7 | 3.0 | 4.770 |
| 100 | 12.9190 | 67.0 | 6.3 | 5.5 | 7.128 |
| 125 | 12.9214 | 66.8 | 8.8 | 7.8 | 9.264 |
| 150 | 12.9247 | 66.5 | 10.9 | 9.8 | 11.128 |
| 200 | 12.9329 | 65.9 | 14.2 | 12.9 | 14.122 |
| 250 | 12.9430 | 65.4 | 16.7 | 15.1 | 16.365 |
| 300 | 12.9544 | 64.8 | 18.6 | 16.7 | 18.066 |
| 350 | 12.9670 | 64.2 | 20.1 | 17.8 | 19.369 |
| 400 | 12.9804 | 63.6 | 21.3 | 18.7 | 20.378 |
| 450 | 12.9945 | 62.9 | 22.3 | 19.4 | 21.167 |
| 500 | 13.0093 | 62.3 | 23.2 | 19.9 | 21.794 |
| 600 | 13.0406 | 61.0 | 24.7 | 20.6 | 22.708 |
| 700 | 13.0736 | 59.7 | 26.0 | 21.1 | 23.331 |
| 800 | 13.1085 | 58.4 | 27.2 | 21.5 | 23.779 |
| 900 | 13.1448 | 57.0 | 28.4 | 21.7 | 24.118 |
| 1000 | 13.1830 | 55.6 | 29.6 | 21.9 | 24.386 |

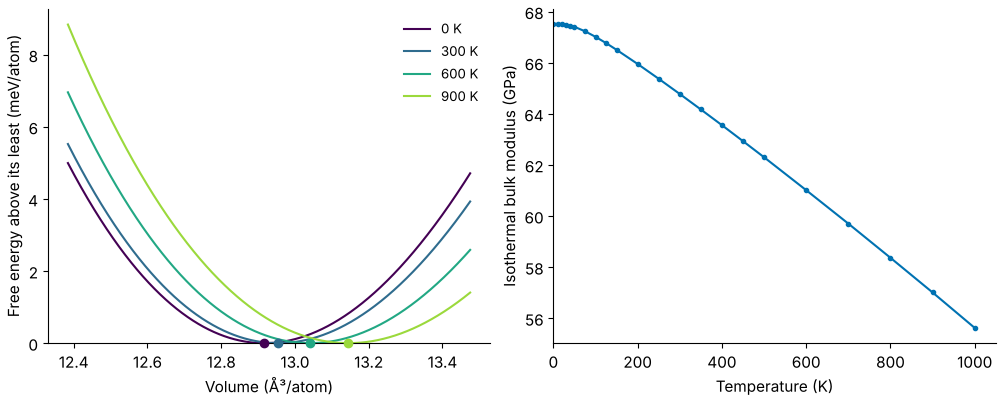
The fitted quasi-harmonic free energy of F1 against volume, each curve measured from its own lowest value, with a dot on each minimum that lies inside the range (left). The bulk modulus is the curvature at the minimum (right).

#### Error bars

The first-order calculation was repeated with a supercell of 1232 atoms, a mesh of 12×6×2 and strains of ±1.0%. Its lowest mode is 0.39 THz. At 300 K the two runs give the following.

| Run | α along a (10⁻⁶/K) | along b | along c | α volume | γ = αBV/Cv | Static B (GPa) | Cp (J/(K mol of atoms)) | Entropy (J/(K mol of atoms)) |
| --- | --- | --- | --- | --- | --- | --- | --- | --- |
| Main | 4.57 | 1.13 | 12.47 | 16.67 | 0.50 | 69.83 | 18.02 | 17.91 |
| Repeated | 4.52 | 1.12 | 12.16 | 16.41 | 0.49 | 69.77 | 18.02 | 17.91 |

The fit over volume was repeated without an outer volume.

| Fit | B (GPa) | α volume (10⁻⁶/K) |
| --- | --- | --- |
| All volumes | 64.77 | 18.60 |
| Without the smallest | 65.69 | 18.43 |
| Without the largest | 64.40 | 19.21 |

| Value | Source | Arithmetic | Change |
| --- | --- | --- | --- |
| Volume expansion, first order (10⁻⁶/K) | supercell, mesh and strain | 16.41 − 16.67 | −0.26 |
| Volume expansion, first order (10⁻⁶/K) | the two theories | 18.60 − 16.67 | 1.93 |
| Volume expansion, quasi-harmonic over volume (10⁻⁶/K) | the two theories | 16.67 − 18.60 | −1.93 |
| Volume expansion, quasi-harmonic over volume (10⁻⁶/K) | the fit's range | 19.21 − 18.60 | 0.61 |
| Grüneisen parameter, αBV/Cv | supercell, mesh and strain | 0.49 − 0.50 | −0.01 |
| Grüneisen parameter, αBV/Cv | the two theories | 1.93 × 0.0300, which is BV/Cv in 10⁶ K | 0.06 |
| Cp (J/(K mol of atoms)) | supercell, mesh and strain | 18.02 − 18.02 | 0.00 |
| Cp (J/(K mol of atoms)) | the expansion's bar | 2 × 1.95/16.67 × 0.05, which is Cp − Cv | 0.01 |
| Vibrational entropy (J/(K mol of atoms)) | supercell, mesh and strain | 17.91 − 17.91 | 0.00 |
| Static bulk modulus (GPa) | supercell, mesh and strain | 69.77 − 69.83 | −0.06 |
| Bulk modulus, quasi-harmonic over volume (GPa) | the fit's range | 65.69 − 64.77 | 0.92 |

A value's bar is the root of the sum of the squares of its changes, and at least one in the last place that is printed.

### The polymorph's values

| At 300 K | Value | Error bar | The bar covers |
| --- | --- | --- | --- |
| Volume expansion, first order (10⁻⁶/K) | 16.7 | ±1.9 | supercell, mesh and strain; the two theories |
| Volume expansion, quasi-harmonic over volume (10⁻⁶/K) | 18.6 | ±2.0 | the two theories; the fit's range |
| Grüneisen parameter, αBV/Cv | 0.50 | ±0.06 | supercell, mesh and strain; the two theories |
| Cp (J/(K mol of atoms)) | 18.02 | ±0.01 | supercell, mesh and strain; the expansion's bar |
| Vibrational entropy (J/(K mol of atoms)) | 17.91 | ±0.01 | supercell, mesh and strain |
| Static bulk modulus (GPa) | 69.8 | ±0.1 | supercell, mesh and strain |
| Bulk modulus, quasi-harmonic over volume (GPa) | 64.8 | ±0.9 | the fit's range |
| Cp (J/(g K)) | 0.684 | ±0.001 | supercell, mesh and strain; the expansion's bar |
| Debye temperature of the hot limit, from the mean square frequency (K) | 904 | not calculated | nothing |

The linear expansion of F1 at 300 K, to first order and in 10⁻⁶/K, is:

| Run | Along a | Along b | Along c | Least principal value | Middle | Greatest |
| --- | --- | --- | --- | --- | --- | --- |
| Main | 4.6 | 1.1 | 12.5 | 1.1 | 1.6 | 13.9 |
| Repeated with other settings | 4.5 | 1.1 | 12.2 | 1.1 | 1.9 | 13.4 |

As a test, six supercells were drawn from the harmonic phonons' own distribution of displacements, with zero-point motion. This is the rms force that the harmonic constants miss in them, as a share of the whole, at the first of 100, 300 and 600 K where it passes 40%. The test's supercell is smaller than the phonons', and has harmonic constants of its own. A large share need not shift an element's mean frequency much.

| T (K) | All atoms of F1 | O | Ca | Ti | V |
| --- | --- | --- | --- | --- | --- |
| 600 | 34% | 33% | 41% | 35% | 35% |

No bar covers anharmonicity beyond the quasi-harmonic level or the functional's error. With the force constants interpolated between the supercell's own wave vectors, F1 has imaginary modes down to 0.37i THz, which are left out of any sum that meets them. At q = (1/5, 0, 1/5) in the conventional cell's reciprocal axes, interpolation gives 0.37i THz, and a supercell that holds that wave vector gives 0.53 THz. So that mode is an artefact of the interpolation. False softness tends to overstate the atoms' thermal motion, and makes other values that hang on the lowest modes less sure. For Ca in F1 41% of the rms force isn't harmonic at 600 K, so that element's motion is rough from there. No separate long-range electric term is added to the phonons, so the splitting of longitudinal from transverse optical modes is missing at Γ and rough near it. Values above room temperature assume that the phase survives.

## Inelastic neutron scattering of polymorph F1

The phonons here are calculated in the learned interatomic potential that was used for the structure search.

A neutron that creates a phonon loses that phonon's energy, so the scattering at each momentum transfer Q maps the spectrum. For one mode of angular frequency ω and eigenvector e, the strength is |Σ b·exp(−Q·U·Q/2)·(Q·e)/√m|²·(n + 1)·ħ/(2ω). Σ runs over the primitive cell's N atoms, b is the natural element's coherent scattering length in pymatgen's table, U the atom's mean square displacement, m its mass and n the mode's occupation. The dynamical matrix is taken at Q with the atoms' positions in its phases, so e already holds the phase factor through which the atoms interfere. S(Q, E) is the sum of the strengths in an energy bin, averaged over the directions of Q, and divided by N and by the bin's width. Modes under 0.1 THz are left out.

Polymorph F1's values are those of ordering F1-1 (C2/m, 44 atoms) alone. It stands for 98% of the weight at 300 K, which is its own and that of any other orderings that weren't calculated and are assigned to it. It is periodic, so disorder among the sites isn't included.

### Polymorph F1

The phonons are the learned potential's, from a supercell of 2552 atoms. In each of 40 shells of Q, 0.25 1/Å thick, 100 vectors were drawn at random. The table gives S(Q, E) in thousandths of fm² per meV and atom, averaged over ranges of Q in 1/Å. Empty rows are skipped. Below the optical modes the scattering comes from few of the vectors, and is the least sure. Warming fills the low modes, but its thermal factor also weakens every one-phonon line, so the warm spectrum can lie under the cold one at high energies.

| Energy (meV) | 20 K, Q 0 to 2 | 20 K, Q 2 to 4 | 20 K, Q 4 to 6 | 20 K, Q 6 to 8 | 20 K, Q 8 to 10 | 300 K, Q 2 to 10 |
| --- | --- | --- | --- | --- | --- | --- |
| 0.0 to 2.6 | 0.1 | 1.4 | 9.3 | 16.6 | 8.1 | 65.1 |
| 2.6 to 5.2 | 0.2 | 4.6 | 12.2 | 14.4 | 15.7 | 54.2 |
| 5.2 to 7.8 | 0.4 | 12.4 | 31.5 | 48.4 | 61.6 | 106.9 |
| 7.8 to 10.4 | 0.7 | 20.1 | 47.4 | 75.8 | 114.9 | 138.7 |
| 10.4 to 13.0 | 0.8 | 21.4 | 54.4 | 94.2 | 134.4 | 133.9 |
| 13.0 to 15.6 | 1.4 | 27.5 | 71.2 | 129.1 | 182.1 | 155.4 |
| 15.6 to 18.2 | 1.2 | 21.8 | 55.4 | 93.5 | 135.3 | 104.2 |
| 18.2 to 20.8 | 1.0 | 16.7 | 38.2 | 68.1 | 98.8 | 69.6 |
| 20.8 to 23.4 | 1.1 | 15.0 | 37.7 | 63.4 | 91.5 | 60.0 |
| 23.4 to 26.0 | 1.3 | 14.5 | 36.8 | 63.4 | 95.1 | 57.4 |
| 26.0 to 28.6 | 1.5 | 16.8 | 40.8 | 72.6 | 109.5 | 61.9 |
| 28.6 to 31.2 | 1.4 | 13.3 | 32.4 | 56.6 | 81.9 | 45.7 |
| 31.2 to 33.8 | 1.5 | 13.5 | 33.6 | 56.7 | 81.4 | 44.5 |
| 33.8 to 36.4 | 1.3 | 11.4 | 27.2 | 52.0 | 70.8 | 37.7 |
| 36.4 to 39.0 | 1.9 | 11.9 | 32.1 | 54.3 | 76.1 | 39.1 |
| 39.0 to 41.6 | 1.8 | 11.3 | 28.2 | 48.8 | 73.6 | 35.3 |
| 41.6 to 44.2 | 1.4 | 7.1 | 16.9 | 29.1 | 43.7 | 21.0 |
| 44.2 to 46.8 | 1.9 | 9.3 | 24.7 | 42.5 | 64.0 | 28.6 |
| 46.8 to 49.4 | 2.3 | 9.2 | 25.5 | 47.2 | 68.0 | 29.6 |
| 49.4 to 52.0 | 1.2 | 5.8 | 14.2 | 27.4 | 40.1 | 17.8 |
| 52.0 to 54.6 | 1.2 | 5.4 | 13.1 | 23.9 | 36.0 | 16.0 |
| 54.6 to 57.2 | 0.5 | 2.9 | 6.7 | 12.8 | 18.6 | 9.0 |
| 57.2 to 59.8 | 0.6 | 3.2 | 8.3 | 13.7 | 22.2 | 10.4 |
| 59.8 to 62.4 | 0.5 | 3.1 | 7.9 | 13.7 | 20.6 | 10.0 |
| 62.4 to 65.0 | 0.7 | 4.3 | 10.7 | 21.1 | 30.1 | 13.5 |
| 65.0 to 67.6 | 0.4 | 3.1 | 7.6 | 13.7 | 19.8 | 8.7 |
| 67.6 to 70.2 | 0.4 | 3.6 | 9.8 | 16.7 | 27.0 | 11.5 |
| 70.2 to 72.8 | 0.2 | 1.4 | 3.5 | 5.7 | 9.6 | 3.9 |
| 72.8 to 75.4 | 0.1 | 1.0 | 2.2 | 4.1 | 6.3 | 2.7 |
| 75.4 to 78.0 | 0.2 | 1.3 | 3.4 | 6.4 | 9.8 | 4.2 |
| 78.0 to 80.6 | 0.3 | 2.0 | 5.5 | 9.6 | 16.5 | 6.9 |
| 80.6 to 83.2 | 0.2 | 1.3 | 3.5 | 6.5 | 9.5 | 4.3 |
| 83.2 to 85.8 | 0.2 | 1.2 | 3.2 | 6.2 | 8.9 | 3.9 |
| 85.8 to 88.4 | 0.3 | 1.5 | 4.1 | 7.4 | 11.3 | 4.9 |
| 88.4 to 91.0 | 0.1 | 0.7 | 1.8 | 3.9 | 6.3 | 2.5 |
| 91.0 to 93.6 | 0.2 | 1.0 | 2.9 | 5.4 | 7.2 | 3.2 |
| 93.6 to 96.2 | 0.3 | 1.7 | 5.4 | 9.5 | 13.7 | 5.9 |
| 96.2 to 98.8 | 0.5 | 1.9 | 6.0 | 11.1 | 16.0 | 6.8 |
| 98.8 to 101.4 | 0.3 | 0.9 | 2.7 | 4.8 | 7.4 | 3.1 |
| 101.4 to 104.0 | 0.1 | 0.4 | 1.1 | 2.0 | 3.0 | 1.3 |
| 104.0 to 106.6 | 0.2 | 0.9 | 2.6 | 4.4 | 6.6 | 2.7 |
| 106.6 to 109.2 | 0.4 | 1.6 | 4.4 | 8.3 | 11.0 | 4.8 |
| 109.2 to 111.8 | 0.3 | 1.3 | 3.4 | 6.7 | 9.6 | 3.7 |
| 111.8 to 114.4 | 0.4 | 1.5 | 3.8 | 7.2 | 9.7 | 4.2 |
| 114.4 to 117.0 | 0.1 | 0.6 | 1.3 | 2.5 | 3.5 | 1.5 |
| 117.0 to 119.6 | 0.2 | 1.4 | 4.1 | 7.1 | 10.5 | 4.0 |
| 119.6 to 122.2 | 0.5 | 2.2 | 5.6 | 10.9 | 16.7 | 6.3 |
| 122.2 to 124.8 | 0.3 | 1.1 | 3.1 | 5.2 | 7.5 | 3.0 |
| 124.8 to 127.4 | 0.1 | 0.8 | 1.7 | 3.3 | 4.5 | 1.9 |
| 127.4 to 130.0 | 0.0 | 0.2 | 0.4 | 0.6 | 1.3 | 0.4 |

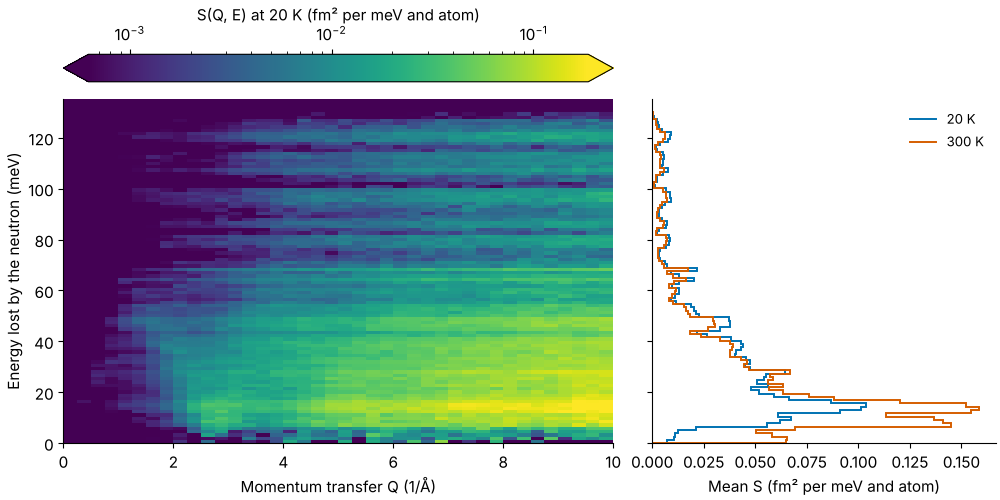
The coherent one-phonon scattering by a powder of F1 at 20 K (left, on a logarithmic scale), and its mean over Q from 2 to 10 1/Å at two temperatures (right). The speckle comes from sampling 100 vectors in each shell of Q.

These are the peaks of the mean spectrum at 20 K. A peak is a bin, 1.30 meV wide, that stands over three combined standard errors above the dip between it and any higher one. The search starts after the first bin that lies wholly above 0.1 THz, and at most the ten highest are listed.

| Energy (meV) | THz | S (fm² per meV and atom) | Standard error of S over ten batches of directions |
| --- | --- | --- | --- |
| 15.0 | 3.62 | 0.1039 | ±0.0025 |
| 22.8 | 5.50 | 0.0560 | ±0.0010 |
| 28.0 | 6.76 | 0.0645 | ±0.0015 |
| 38.4 | 9.28 | 0.0440 | ±0.0008 |
| 46.2 | 11.16 | 0.0375 | ±0.0008 |
| 60.5 | 14.62 | 0.0132 | ±0.0004 |
| 64.4 | 15.57 | 0.0201 | ±0.0005 |
| 68.3 | 16.51 | 0.0216 | ±0.0005 |
| 95.6 | 23.11 | 0.0092 | ±0.0004 |
| 121.6 | 29.40 | 0.0089 | ±0.0003 |

### Limits

As a test, six supercells were drawn from the harmonic phonons' own distribution of displacements, with zero-point motion. This is the rms force that the harmonic constants miss in them, as a share of the whole, at the first of 100, 300 and 600 K where it passes 40%. The test's supercell is smaller than the phonons', and has harmonic constants of its own. A large share need not shift an element's mean frequency much.

| T (K) | All atoms of F1 | O | Ca | Ti | V |
| --- | --- | --- | --- | --- | --- |
| 600 | 34% | 33% | 41% | 35% | 35% |

The bars cover the sampling alone. Incoherent scattering, absorption, scattering by several phonons and the modes' widths are left out, as is which Q and E an instrument can reach. With the force constants interpolated between the supercell's own wave vectors, F1 has imaginary modes down to 0.37i THz, which are left out of any sum that meets them. At q = (1/5, 0, 1/5) in the conventional cell's reciprocal axes, interpolation gives 0.37i THz, and a supercell that holds that wave vector gives 0.53 THz. So that mode is an artefact of the interpolation. False softness tends to overstate the atoms' thermal motion, and makes other values that hang on the lowest modes less sure. For Ca in F1 41% of the rms force isn't harmonic at 600 K, so that element's motion is rough from there. No separate long-range electric term is added to the phonons, so the splitting of longitudinal from transverse optical modes is missing at Γ and rough near it.

## Powder patterns and thermal motion of polymorph F1

DFT here is VASP in r²SCAN+rVV10.

The phonons here are calculated in the learned interatomic potential that was used for the structure search.

A powder pattern is how a laboratory would recognise the phase. The lines' places follow from the cell by Bragg's law, λ = 2d sin θ, and their strengths from the structure factor F = Σ f·exp(−2π² g·U·g)·exp(2πi g·r), summed over the atoms. Here g is the reciprocal vector of length 1/d, r an atom's place, U its tensor of mean square displacements, and f its scattering strength. For X-rays f starts at the atomic number and falls with sin θ/λ, and for neutrons it's a fixed length, which doesn't grow with the atomic number. Both come from standard tables for neutral, natural atoms. The wavelength is set to λ = 1.5406 Å (copper Kα₁) throughout.

Polymorph F1's values are those of ordering F1-1 (C2/m, 44 atoms) alone. It stands for 98% of the weight at 300 K, which is its own and that of any other orderings that weren't calculated and are assigned to it. It is periodic, so disorder among the sites isn't included.

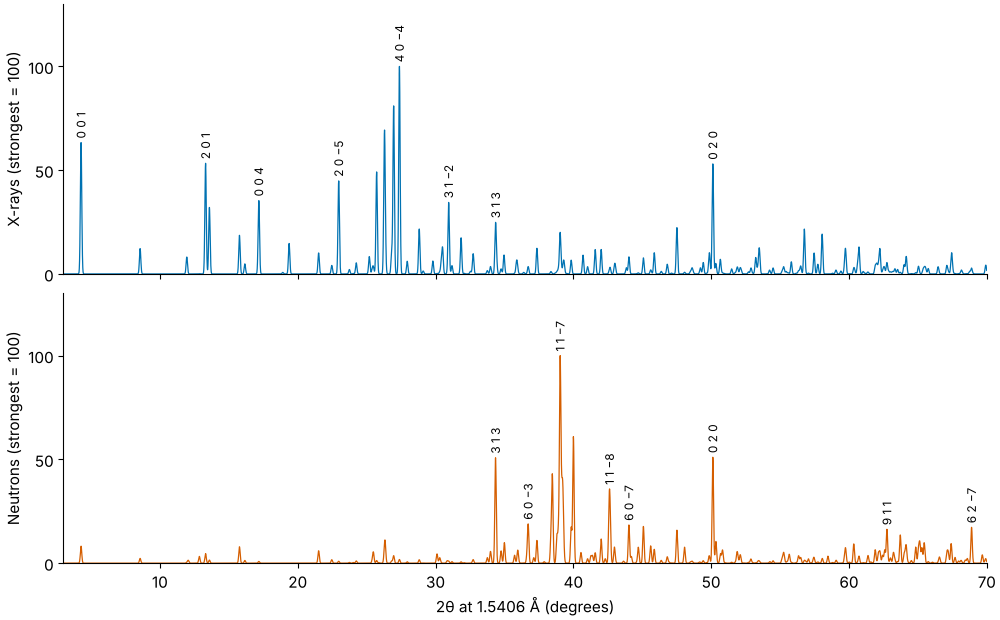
The calculated powder pattern of F1, for X-rays (top) and neutrons (bottom). Lines are given a full width of 0.12°, and some strong peaks are labelled, in the conventional cell of F1, by the reflection that adds the most at their top.

### Polymorph F1

DFT's static cell, in C2/m, has a = 14.943, b = 3.630 and c = 20.782 Å, with α = 90.0°, β = 98.8° and γ = 90.0°. The thermal strain comes from the learned potential's phonons in twelve strained cells. To first order it is the elastic compliance times Σ E·γ/V, where E is a mode's energy with its zero-point part, γ its Grüneisen tensor and V the volume. At 300 K that gives 0.25%, 0.21% and 0.50% along a, b and c. The cell then has a = 14.980, b = 3.637 and c = 20.885 Å, with α = 90.0°, β = 98.9° and γ = 90.0°, which is 0.9% larger in volume. The fractional coordinates are left as DFT's.

#### Thermal motion

An atom of mass m has U = Σ E·e·e*/(m·ω²), averaged over the mesh's wave vectors and summed over the branches, where E is a mode's energy with its zero-point part and e the atom's part of its eigenvector. These come from the learned potential's harmonic phonons, on a mesh of 16×8×2. A finite mesh misses a little of the longest waves' motion. At 300 K the distinct sites have the following, in Å², with B = 8π²U for the mean.

| Element and Wyckoff letter | x | y | z | Least U | Middle | Greatest | Mean U | B |
| --- | --- | --- | --- | --- | --- | --- | --- | --- |
| O i | 0.7440 | 0.0000 | 0.4007 | 0.0040 | 0.0065 | 0.0115 | 0.0073 | 0.58 |
| O i | 0.9328 | 0.0000 | 0.4413 | 0.0064 | 0.0123 | 0.0126 | 0.0104 | 0.82 |
| O i | 0.8052 | 0.5000 | 0.4706 | 0.0042 | 0.0060 | 0.0117 | 0.0073 | 0.58 |
| O i | 0.6340 | 0.0000 | 0.1495 | 0.0067 | 0.0113 | 0.0171 | 0.0117 | 0.92 |
| O i | 0.9198 | 0.0000 | 0.2865 | 0.0049 | 0.0059 | 0.0109 | 0.0073 | 0.57 |
| O i | 0.7870 | 0.0000 | 0.0724 | 0.0081 | 0.0119 | 0.0209 | 0.0137 | 1.08 |
| O i | 0.9240 | 0.5000 | 0.0784 | 0.0048 | 0.0078 | 0.0269 | 0.0131 | 1.04 |
| O i | 0.6153 | 0.5000 | 0.3213 | 0.0055 | 0.0074 | 0.0142 | 0.0090 | 0.71 |
| O i | 0.9978 | 0.0000 | 0.1320 | 0.0046 | 0.0079 | 0.0235 | 0.0120 | 0.95 |
| O i | 0.6196 | 0.5000 | 0.4411 | 0.0050 | 0.0066 | 0.0094 | 0.0070 | 0.55 |
| O i | 0.6045 | 0.5000 | 0.0192 | 0.0068 | 0.0176 | 0.0210 | 0.0151 | 1.19 |
| O i | 0.5081 | 0.0000 | 0.2298 | 0.0066 | 0.0122 | 0.0125 | 0.0105 | 0.83 |
| O i | 0.8028 | 0.5000 | 0.3195 | 0.0053 | 0.0129 | 0.0168 | 0.0117 | 0.92 |
| O i | 0.8282 | 0.5000 | 0.1991 | 0.0058 | 0.0171 | 0.0180 | 0.0136 | 1.08 |
| O i | 0.9892 | 0.5000 | 0.3607 | 0.0044 | 0.0091 | 0.0109 | 0.0081 | 0.64 |
| Ca i | 0.7102 | 0.5000 | 0.1123 | 0.0068 | 0.0087 | 0.0156 | 0.0104 | 0.82 |
| Ti i | 0.7187 | 0.5000 | 0.3774 | 0.0040 | 0.0051 | 0.0063 | 0.0052 | 0.41 |
| Ti i | 0.5178 | 0.5000 | 0.3644 | 0.0051 | 0.0056 | 0.0079 | 0.0062 | 0.49 |
| V i | 0.8947 | 0.0000 | 0.0591 | 0.0051 | 0.0056 | 0.0076 | 0.0061 | 0.48 |
| V i | 0.8861 | 0.5000 | 0.2717 | 0.0050 | 0.0054 | 0.0057 | 0.0054 | 0.42 |
| V i | 0.8427 | 0.0000 | 0.4748 | 0.0043 | 0.0048 | 0.0059 | 0.0050 | 0.40 |
| V i | 0.5228 | 0.0000 | 0.1537 | 0.0047 | 0.0056 | 0.0062 | 0.0055 | 0.43 |

| T (K) | Mean U of O | Mean U of Ca | Mean U of Ti | Mean U of V |
| --- | --- | --- | --- | --- |
| 0 | 0.0037 | 0.0027 | 0.0016 | 0.0015 |
| 100 | 0.0050 | 0.0042 | 0.0025 | 0.0023 |
| 200 | 0.0076 | 0.0072 | 0.0040 | 0.0038 |
| 300 | 0.0105 | 0.0104 | 0.0057 | 0.0055 |
| 400 | 0.0136 | 0.0136 | 0.0074 | 0.0072 |
| 600 | 0.0199 | 0.0203 | 0.0110 | 0.0106 |
| 900 | 0.0295 | 0.0303 | 0.0163 | 0.0158 |

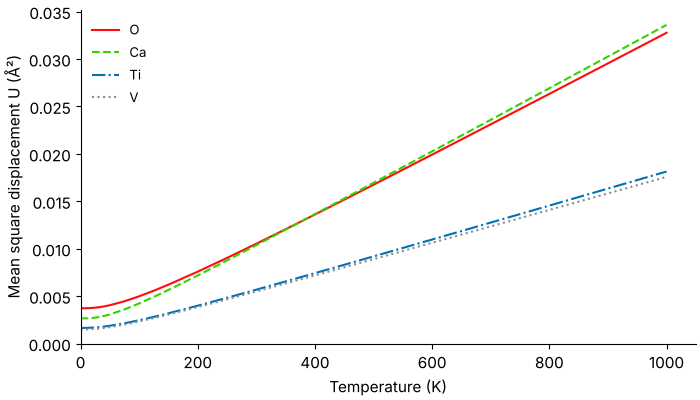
The harmonic mean square displacement along one direction in F1, averaged over directions and over each element's atoms. What remains at 0 K is zero-point motion.

#### The strongest X-ray line, worked through

For 4 0 −4, d = 3.2549 Å, so 2θ = 27.38° and sin θ/λ = 0.1536 per Å. Each element's sum is over its atoms in the calculated cell of 44, and holds their phases and thermal factors.

| Element | f (electrons) | Sum, real part | Imaginary part |
| --- | --- | --- | --- |
| O | 6.41 | −3.790 | 0.000 |
| Ca | 15.62 | −1.510 | 0.000 |
| Ti | 17.51 | −2.800 | 0.000 |
| V | 18.53 | −6.894 | 0.000 |

Adding f times each sum gives |F| = 224.7 electrons. The line's strength is |F|² times the number of equivalent reflections, 2, times the Lorentz and polarisation factor (1 + cos²2θ)/(sin²θ·cos θ) = 32.9. Neutrons have the same form without the factor 1 + cos²2θ.

#### Lines

From 2θ = 3.1° to 70°, 213 distinct reflections reach 1% of the strongest for X-rays or for neutrons. These are the 150 strongest. Reflections that overlap are listed apart.

| h k l | d (Å) | 2θ (°) | Equivalents | X-ray F (electrons) | X-ray strength (strongest = 100) | Neutron F (fm) | Neutron strength (strongest = 100) |
| --- | --- | --- | --- | --- | --- | --- | --- |
| 0 0 1 | 20.6323 | 4.28 | 2 | 27.1 | 63.3 | 5.8 | 8.7 |
| 0 0 2 | 10.3162 | 8.56 | 2 | 23.9 | 12.2 | 6.1 | 2.4 |
| 2 0 0 | 7.3991 | 11.95 | 2 | 27.3 | 8.1 | 3.3 | 0.4 |
| 0 0 3 | 6.8774 | 12.86 | 2 | 3.2 | 0.1 | 11.0 | 3.5 |
| 2 0 1 | 6.6449 | 13.31 | 2 | 77.9 | 53.3 | 13.5 | 4.9 |
| 2 0 −2 | 6.5098 | 13.59 | 2 | 61.7 | 32.0 | 7.8 | 1.6 |
| 2 0 2 | 5.6141 | 15.77 | 2 | 54.7 | 18.6 | 20.9 | 8.4 |
| 2 0 −3 | 5.4791 | 16.16 | 2 | 28.6 | 4.9 | 8.7 | 1.4 |
| 0 0 4 | 5.1581 | 17.18 | 2 | 82.3 | 35.4 | 7.4 | 0.9 |
| 2 0 −4 | 4.5776 | 19.38 | 2 | 60.0 | 14.7 | 0.1 | 0.0 |
| 0 0 5 | 4.1265 | 21.52 | 2 | 55.5 | 10.1 | 24.6 | 6.3 |
| 2 0 4 | 3.9534 | 22.47 | 2 | 37.0 | 4.1 | 13.5 | 1.7 |
| 2 0 −5 | 3.8682 | 22.97 | 2 | 125.1 | 44.9 | 10.2 | 1.0 |
| 4 0 −2 | 3.6679 | 24.25 | 2 | 45.8 | 5.4 | 11.7 | 1.1 |
| 1 1 0 | 3.5320 | 25.19 | 4 | 42.0 | 8.3 | 0.8 | 0.0 |
| 4 0 −3 | 3.4919 | 25.49 | 2 | 36.8 | 3.1 | 27.0 | 5.5 |
| 1 1 1 | 3.4602 | 25.73 | 4 | 104.3 | 49.2 | 9.5 | 1.3 |
| 2 0 5 | 3.3873 | 26.29 | 2 | 166.3 | 59.7 | 26.1 | 4.8 |
| 1 1 −2 | 3.3802 | 26.35 | 4 | 61.6 | 16.3 | 24.8 | 8.8 |
| 2 0 −6 | 3.3216 | 26.82 | 2 | 65.8 | 8.9 | 12.5 | 1.1 |
| 1 1 2 | 3.3043 | 26.96 | 4 | 140.5 | 80.8 | 16.8 | 3.8 |
| 4 0 −4 | 3.2549 | 27.38 | 2 | 224.7 | 100.0 | 16.8 | 1.9 |
| 1 1 −3 | 3.1903 | 27.94 | 4 | 40.2 | 6.1 | 7.4 | 0.7 |
| 1 1 3 | 3.0957 | 28.82 | 4 | 78.1 | 21.7 | 12.1 | 1.7 |
| 4 0 −5 | 2.9952 | 29.81 | 2 | 61.4 | 6.2 | 3.0 | 0.1 |
| 1 1 −4 | 2.9659 | 30.11 | 4 | 8.8 | 0.3 | 20.7 | 4.7 |
| 0 0 7 | 2.9475 | 30.30 | 2 | 21.5 | 0.7 | 22.4 | 2.7 |
| 3 1 −1 | 2.9362 | 30.42 | 4 | 41.2 | 5.4 | 3.6 | 0.1 |
| 3 1 0 | 2.9274 | 30.51 | 4 | 61.6 | 11.9 | 0.2 | 0.0 |
| 3 1 −2 | 2.8869 | 30.95 | 4 | 106.3 | 34.4 | 9.7 | 1.0 |
| 1 1 4 | 2.8652 | 31.19 | 4 | 36.6 | 4.0 | 8.6 | 0.8 |
| 4 0 4 | 2.8071 | 31.85 | 2 | 110.2 | 17.4 | 11.5 | 0.7 |
| 1 1 −5 | 2.7338 | 32.73 | 4 | 59.4 | 9.5 | 13.6 | 1.7 |
| 3 1 −4 | 2.6530 | 33.76 | 4 | 25.2 | 1.6 | 17.8 | 2.8 |
| 1 1 5 | 2.6355 | 33.99 | 4 | 37.9 | 3.6 | 26.2 | 6.0 |
| 3 1 3 | 2.6084 | 34.35 | 4 | 97.1 | 22.9 | 79.2 | 53.9 |
| 2 0 7 | 2.6029 | 34.43 | 2 | 65.6 | 5.2 | 5.5 | 0.1 |
| 0 0 8 | 2.5790 | 34.76 | 2 | 45.4 | 2.4 | 38.6 | 6.3 |
| 4 0 5 | 2.5640 | 34.97 | 2 | 85.7 | 8.6 | 5.0 | 0.1 |
| 2 0 −8 | 2.5620 | 34.99 | 2 | 22.8 | 0.6 | 50.0 | 10.4 |
| 1 1 −6 | 2.5108 | 35.73 | 4 | 10.2 | 0.2 | 22.5 | 4.0 |
| 4 0 −7 | 2.5022 | 35.86 | 2 | 52.7 | 3.1 | 6.3 | 0.2 |
| 3 1 −5 | 2.4986 | 35.91 | 4 | 43.9 | 4.3 | 3.6 | 0.1 |
| 6 0 −1 | 2.4950 | 35.97 | 2 | 29.2 | 0.9 | 40.8 | 6.6 |
| 3 1 4 | 2.4509 | 36.64 | 4 | 8.5 | 0.2 | 21.6 | 3.6 |
| 6 0 −3 | 2.4453 | 36.72 | 2 | 57.9 | 3.5 | 71.1 | 19.2 |
| 1 1 6 | 2.4195 | 37.13 | 4 | 4.6 | 0.0 | 19.3 | 2.8 |
| 6 0 1 | 2.4053 | 37.36 | 2 | 110.6 | 12.4 | 56.1 | 11.6 |
| 4 0 6 | 2.3439 | 38.37 | 2 | 34.9 | 1.2 | 57.7 | 11.7 |
| 3 1 −6 | 2.3378 | 38.48 | 4 | 4.4 | 0.0 | 79.5 | 44.2 |
| 6 0 2 | 2.3188 | 38.80 | 2 | 33.1 | 1.0 | 62.4 | 13.4 |
| 5 1 −1 | 2.3123 | 38.92 | 4 | 34.6 | 2.2 | 46.3 | 14.7 |
| 1 1 −7 | 2.3054 | 39.04 | 4 | 102.6 | 19.3 | 121.1 | 100.0 |
| 5 1 −2 | 2.3003 | 39.13 | 4 | 38.8 | 2.8 | 59.7 | 24.2 |
| 5 1 0 | 2.2956 | 39.21 | 4 | 0.5 | 0.0 | 64.9 | 28.5 |
| 2 0 −9 | 2.2926 | 39.27 | 2 | 0.3 | 0.0 | 44.3 | 6.6 |
| 0 0 9 | 2.2925 | 39.27 | 2 | 67.3 | 4.1 | 46.4 | 7.3 |
| 4 0 −8 | 2.2888 | 39.33 | 2 | 66.6 | 4.0 | 13.6 | 0.6 |
| 5 1 −3 | 2.2608 | 39.84 | 4 | 61.5 | 6.6 | 52.5 | 18.1 |
| 5 1 1 | 2.2520 | 40.00 | 4 | 1.7 | 0.0 | 99.5 | 64.6 |
| 1 1 7 | 2.2229 | 40.55 | 4 | 5.6 | 0.1 | 29.2 | 5.4 |
| 6 0 3 | 2.2150 | 40.70 | 2 | 104.1 | 9.1 | 0.8 | 0.0 |
| 5 1 −4 | 2.1978 | 41.03 | 4 | 46.1 | 3.5 | 19.0 | 2.3 |
| 5 1 2 | 2.1858 | 41.27 | 4 | 2.5 | 0.0 | 24.1 | 3.6 |
| 3 1 −7 | 2.1798 | 41.39 | 4 | 3.4 | 0.0 | 24.6 | 3.7 |
| 6 0 −6 | 2.1699 | 41.59 | 2 | 121.4 | 11.8 | 41.8 | 5.3 |
| 4 0 7 | 2.1486 | 42.02 | 2 | 123.0 | 11.8 | 64.3 | 12.4 |
| 1 1 −8 | 2.1206 | 42.60 | 4 | 25.9 | 1.0 | 68.6 | 27.5 |
| 5 1 −5 | 2.1173 | 42.67 | 4 | 43.0 | 2.8 | 59.2 | 20.4 |
| 5 1 3 | 2.1029 | 42.98 | 4 | 37.3 | 2.1 | 37.0 | 7.8 |
| 0 0 10 | 2.0632 | 43.84 | 2 | 65.1 | 3.0 | 2.1 | 0.0 |
| 6 0 −7 | 2.0549 | 44.03 | 2 | 108.4 | 8.2 | 84.3 | 19.5 |
| 1 1 8 | 2.0471 | 44.21 | 4 | 0.6 | 0.0 | 24.8 | 3.4 |
| 5 1 −6 | 2.0251 | 44.71 | 4 | 19.4 | 0.5 | 38.9 | 8.1 |
| 5 1 4 | 2.0094 | 45.08 | 4 | 76.2 | 7.7 | 59.6 | 18.8 |
| 3 1 7 | 1.9876 | 45.61 | 4 | 34.4 | 1.5 | 40.2 | 8.4 |
| 4 0 8 | 1.9767 | 45.87 | 2 | 126.4 | 10.2 | 52.6 | 7.1 |
| 6 0 −8 | 1.9391 | 46.81 | 2 | 87.5 | 4.7 | 36.2 | 3.2 |
| 2 0 10 | 1.9121 | 47.51 | 2 | 194.0 | 22.2 | 83.1 | 16.7 |
| 3 1 −9 | 1.8914 | 48.07 | 4 | 16.2 | 0.3 | 35.6 | 6.0 |
| 6 0 6 | 1.8714 | 48.61 | 2 | 68.2 | 2.6 | 19.8 | 0.9 |
| 8 0 0 | 1.8498 | 49.22 | 2 | 73.2 | 2.9 | 10.9 | 0.3 |
| 7 1 −1 | 1.8424 | 49.43 | 4 | 61.3 | 4.1 | 2.9 | 0.0 |
| 7 1 0 | 1.8277 | 49.85 | 4 | 46.5 | 2.3 | 24.2 | 2.6 |
| 5 1 −8 | 1.8274 | 49.86 | 4 | 46.8 | 2.3 | 14.3 | 0.9 |
| 6 0 −9 | 1.8264 | 49.89 | 2 | 93.4 | 4.6 | 12.6 | 0.4 |
| 0 2 0 | 1.8186 | 50.12 | 2 | 317.4 | 52.7 | 156.7 | 54.2 |
| 5 1 6 | 1.8113 | 50.34 | 4 | 64.0 | 4.2 | 28.5 | 3.6 |
| 1 1 −10 | 1.8110 | 50.35 | 4 | 22.7 | 0.5 | 41.3 | 7.5 |
| 7 1 −4 | 1.8005 | 50.66 | 4 | 77.8 | 6.2 | 22.5 | 2.2 |
| 7 1 1 | 1.7995 | 50.69 | 4 | 31.4 | 1.0 | 25.5 | 2.8 |
| 8 0 −5 | 1.7951 | 50.82 | 2 | 31.4 | 0.5 | 55.6 | 6.7 |
| 8 0 2 | 1.7736 | 51.48 | 2 | 70.2 | 2.4 | 14.6 | 0.5 |
| 7 1 −5 | 1.7609 | 51.88 | 4 | 31.6 | 1.0 | 28.7 | 3.4 |
| 2 2 1 | 1.7541 | 52.10 | 4 | 49.3 | 2.3 | 13.6 | 0.8 |
| 1 1 10 | 1.7535 | 52.12 | 4 | 15.9 | 0.2 | 26.4 | 2.9 |
| 6 0 −10 | 1.7192 | 53.24 | 2 | 107.0 | 5.2 | 9.8 | 0.2 |
| 0 2 4 | 1.7151 | 53.38 | 4 | 53.8 | 2.6 | 8.1 | 0.3 |
| 7 1 −6 | 1.7119 | 53.48 | 4 | 111.7 | 11.3 | 13.2 | 0.7 |
| 1 1 −11 | 1.6826 | 54.49 | 4 | 57.7 | 2.9 | 17.7 | 1.2 |
| 0 2 5 | 1.6641 | 55.15 | 4 | 37.3 | 1.2 | 24.8 | 2.3 |
| 8 0 4 | 1.6612 | 55.25 | 2 | 61.7 | 1.6 | 39.8 | 3.0 |
| 4 0 −12 | 1.6608 | 55.27 | 2 | 65.6 | 1.8 | 34.9 | 2.3 |
| 3 1 −11 | 1.6498 | 55.67 | 4 | 12.2 | 0.1 | 34.4 | 4.4 |
| 2 2 −5 | 1.6458 | 55.82 | 4 | 84.6 | 5.9 | 10.5 | 0.4 |
| 1 1 11 | 1.6317 | 56.34 | 4 | 41.6 | 1.4 | 31.5 | 3.6 |
| 8 0 −8 | 1.6274 | 56.50 | 2 | 94.1 | 3.5 | 38.7 | 2.7 |
| 5 1 8 | 1.6206 | 56.76 | 4 | 165.1 | 21.5 | 13.9 | 0.7 |
| 2 2 5 | 1.6023 | 57.47 | 4 | 114.0 | 10.0 | 24.4 | 2.1 |
| 7 1 −8 | 1.5956 | 57.73 | 4 | 60.5 | 2.8 | 5.0 | 0.1 |
| 4 2 −4 | 1.5876 | 58.05 | 4 | 157.4 | 18.6 | 17.2 | 1.0 |
| 4 0 11 | 1.5772 | 58.47 | 2 | 2.5 | 0.0 | 45.5 | 3.6 |
| 4 0 −13 | 1.5482 | 59.68 | 2 | 87.0 | 2.7 | 28.1 | 1.3 |
| 5 1 −11 | 1.5465 | 59.75 | 4 | 119.7 | 10.1 | 33.6 | 3.8 |
| 3 1 −12 | 1.5460 | 59.77 | 4 | 40.3 | 1.1 | 29.5 | 2.9 |
| 5 1 9 | 1.5326 | 60.35 | 4 | 58.7 | 2.4 | 50.3 | 8.3 |
| 4 2 4 | 1.5263 | 60.62 | 4 | 76.7 | 4.0 | 10.1 | 0.3 |
| 1 1 12 | 1.5239 | 60.73 | 4 | 135.8 | 12.5 | 33.1 | 3.6 |
| 9 1 −3 | 1.5090 | 61.39 | 4 | 26.4 | 0.5 | 29.0 | 2.7 |
| 8 0 −10 | 1.4976 | 61.91 | 2 | 79.2 | 2.0 | 56.3 | 5.0 |
| 10 0 −3 | 1.4952 | 62.02 | 2 | 114.7 | 4.2 | 13.2 | 0.3 |
| 10 0 −1 | 1.4926 | 62.14 | 2 | 114.2 | 4.2 | 56.0 | 4.9 |
| 2 0 −14 | 1.4903 | 62.25 | 2 | 180.1 | 10.4 | 59.7 | 5.6 |
| 0 2 8 | 1.4862 | 62.43 | 4 | 38.2 | 0.9 | 35.6 | 4.0 |
| 4 2 5 | 1.4833 | 62.57 | 4 | 62.6 | 2.5 | 4.2 | 0.1 |
| 2 2 −8 | 1.4830 | 62.59 | 4 | 8.8 | 0.0 | 46.2 | 6.6 |
| 10 0 0 | 1.4798 | 62.74 | 2 | 89.8 | 2.5 | 56.7 | 5.0 |
| 9 1 1 | 1.4793 | 62.76 | 4 | 69.7 | 3.1 | 64.0 | 12.7 |
| 6 2 −1 | 1.4696 | 63.22 | 4 | 27.0 | 0.5 | 38.0 | 4.4 |
| 6 2 −3 | 1.4593 | 63.72 | 4 | 33.9 | 0.7 | 66.7 | 13.5 |
| 9 1 2 | 1.4538 | 63.99 | 4 | 84.5 | 4.3 | 34.3 | 3.5 |
| 3 1 −13 | 1.4524 | 64.06 | 4 | 18.6 | 0.2 | 31.7 | 3.0 |
| 6 2 1 | 1.4506 | 64.15 | 4 | 88.6 | 4.7 | 52.8 | 8.4 |
| 5 1 10 | 1.4502 | 64.17 | 4 | 73.9 | 3.3 | 8.9 | 0.2 |
| 4 2 6 | 1.4368 | 64.84 | 4 | 33.0 | 0.6 | 52.7 | 8.2 |
| 8 0 −11 | 1.4329 | 65.04 | 2 | 110.4 | 3.5 | 67.0 | 6.6 |
| 6 2 2 | 1.4310 | 65.14 | 4 | 18.3 | 0.2 | 58.2 | 9.9 |
| 1 1 13 | 1.4280 | 65.29 | 4 | 9.2 | 0.0 | 51.6 | 7.8 |
| 2 2 −9 | 1.4248 | 65.46 | 4 | 7.4 | 0.0 | 40.4 | 4.8 |
| 0 2 9 | 1.4247 | 65.46 | 4 | 55.1 | 1.7 | 42.7 | 5.3 |
| 9 1 −7 | 1.4191 | 65.75 | 4 | 67.7 | 2.6 | 16.4 | 0.8 |
| 6 2 3 | 1.4055 | 66.47 | 4 | 78.3 | 3.4 | 1.2 | 0.0 |
| 6 2 −6 | 1.3938 | 67.10 | 4 | 85.8 | 4.0 | 40.4 | 4.6 |
| 6 0 11 | 1.3925 | 67.17 | 2 | 23.3 | 0.1 | 44.3 | 2.8 |
| 2 0 −15 | 1.3917 | 67.22 | 2 | 60.5 | 1.0 | 48.7 | 3.3 |
| 4 2 7 | 1.3881 | 67.41 | 4 | 84.5 | 3.9 | 59.7 | 10.0 |
| 9 1 4 | 1.3872 | 67.46 | 4 | 116.2 | 7.3 | 3.2 | 0.0 |
| 6 2 −7 | 1.3619 | 68.89 | 4 | 72.5 | 2.7 | 78.2 | 16.6 |
| 9 1 5 | 1.3485 | 69.67 | 4 | 3.4 | 0.0 | 39.8 | 4.2 |
| 3 1 13 | 1.3443 | 69.92 | 4 | 79.5 | 3.2 | 25.9 | 1.8 |

### Limits

As a test, six supercells were drawn from the harmonic phonons' own distribution of displacements, with zero-point motion. This is the rms force that the harmonic constants miss in them, as a share of the whole, at the first of 100, 300 and 600 K where it passes 40%. The test's supercell is smaller than the phonons', and has harmonic constants of its own. A large share need not shift an element's mean frequency much.

| T (K) | All atoms of F1 | O | Ca | Ti | V |
| --- | --- | --- | --- | --- | --- |
| 600 | 34% | 33% | 41% | 35% | 35% |

Texture, absorption, anomalous scattering and diffuse scattering are left out. Each ordering is periodic, so lines that come only from its order would be weaker, broader or absent in a disordered sample. With the force constants interpolated between the supercell's own wave vectors, F1 has imaginary modes down to 0.37i THz, which are left out of any sum that meets them. At q = (1/5, 0, 1/5) in the conventional cell's reciprocal axes, interpolation gives 0.37i THz, and a supercell that holds that wave vector gives 0.53 THz. So that mode is an artefact of the interpolation. False softness tends to overstate the atoms' thermal motion, and makes other values that hang on the lowest modes less sure. For Ca in F1 41% of the rms force isn't harmonic at 600 K, so that element's motion is rough from there. No separate long-range electric term is added to the phonons, so the splitting of longitudinal from transverse optical modes is missing at Γ and rough near it.

## Local structure and the atoms' vibrations of polymorph F1

The phonons here are calculated in the learned interatomic potential that was used for the structure search.

Total scattering and X-ray absorption fine structure see distances between atoms, blurred by vibration. Neighbours tend to move together, so the blur is less than their separate motions would give. For two atoms joined by the unit vector d, the mean square relative displacement is σ² = d·U₁·d + d·U₂·d − 2⟨(d·u₁)(d·u₂)⟩, where U is an atom's own mean square displacement and the last term is summed over all the phonons with their phases.

Polymorph F1's values are those of ordering F1-1 (C2/m, 44 atoms) alone. It stands for 98% of the weight at 300 K, which is its own and that of any other orderings that weren't calculated and are assigned to it. It is periodic, so disorder among the sites isn't included.

### Polymorph F1

The phonons are the learned potential's, from a supercell of 2552 atoms and a mesh of 16×8×2 wave vectors. Distances are those of its static structure, with no thermal expansion.

#### Near contacts

Each row is a set of contacts that symmetry makes equal, in the first shell of its two elements. Two elements are listed if their shortest distance is within 1.25 times the larger of their nearest-neighbour distances. A shell ends at the widest gap in their distances that begins within 1.35 times the shortest. σ² is in Å². The last column is the share of the two atoms' separate motion at 300 K that their moving together removes.

| Pair | Length (Å) | In the primitive cell | σ² at 20 K | σ² at 100 K | σ² at 200 K | σ² at 300 K | σ² at 450 K | σ² at 600 K | Correlation |
| --- | --- | --- | --- | --- | --- | --- | --- | --- | --- |
| Ca–O | 2.319 | 2 | 0.0039 | 0.0041 | 0.0051 | 0.0066 | 0.0090 | 0.0116 | 63% |
| Ca–O | 2.334 | 4 | 0.0043 | 0.0046 | 0.0057 | 0.0074 | 0.0102 | 0.0132 | 63% |
| Ca–O | 2.351 | 2 | 0.0036 | 0.0040 | 0.0053 | 0.0069 | 0.0095 | 0.0123 | 55% |
| Ca–O | 2.365 | 4 | 0.0045 | 0.0049 | 0.0063 | 0.0083 | 0.0116 | 0.0150 | 61% |
| Ti–O | 1.791 | 2 | 0.0022 | 0.0022 | 0.0023 | 0.0026 | 0.0031 | 0.0038 | 76% |
| Ti–O | 1.818 | 2 | 0.0024 | 0.0024 | 0.0026 | 0.0029 | 0.0035 | 0.0043 | 81% |
| Ti–O | 1.868 | 4 | 0.0027 | 0.0028 | 0.0032 | 0.0038 | 0.0050 | 0.0063 | 61% |
| Ti–O | 1.899 | 4 | 0.0025 | 0.0025 | 0.0028 | 0.0032 | 0.0041 | 0.0050 | 61% |
| Ti–O | 1.902 | 2 | 0.0027 | 0.0028 | 0.0033 | 0.0040 | 0.0053 | 0.0067 | 66% |
| Ti–O | 1.957 | 2 | 0.0031 | 0.0032 | 0.0037 | 0.0044 | 0.0059 | 0.0074 | 62% |
| Ti–O | 2.048 | 2 | 0.0033 | 0.0036 | 0.0044 | 0.0055 | 0.0075 | 0.0096 | 49% |
| Ti–O | 2.094 | 2 | 0.0040 | 0.0043 | 0.0054 | 0.0069 | 0.0095 | 0.0122 | 47% |
| Ti–O | 2.120 | 2 | 0.0037 | 0.0039 | 0.0047 | 0.0060 | 0.0081 | 0.0104 | 47% |
| Ti–O | 2.271 | 2 | 0.0043 | 0.0052 | 0.0076 | 0.0103 | 0.0148 | 0.0193 | 28% |
| V–O | 1.607 | 2 | 0.0014 | 0.0014 | 0.0015 | 0.0015 | 0.0016 | 0.0018 | 88% |
| V–O | 1.620 | 2 | 0.0015 | 0.0015 | 0.0015 | 0.0015 | 0.0016 | 0.0018 | 87% |
| V–O | 1.627 | 2 | 0.0015 | 0.0015 | 0.0015 | 0.0016 | 0.0017 | 0.0020 | 87% |
| V–O | 1.629 | 2 | 0.0015 | 0.0015 | 0.0015 | 0.0015 | 0.0016 | 0.0018 | 89% |
| V–O | 1.678 | 2 | 0.0016 | 0.0016 | 0.0016 | 0.0017 | 0.0019 | 0.0021 | 89% |
| V–O | 1.686 | 2 | 0.0016 | 0.0016 | 0.0017 | 0.0017 | 0.0019 | 0.0022 | 87% |
| V–O | 1.688 | 2 | 0.0018 | 0.0018 | 0.0019 | 0.0020 | 0.0024 | 0.0028 | 81% |
| V–O | 1.758 | 2 | 0.0021 | 0.0021 | 0.0023 | 0.0025 | 0.0031 | 0.0037 | 73% |
| V–O | 1.902 | 4 | 0.0025 | 0.0025 | 0.0028 | 0.0033 | 0.0042 | 0.0052 | 68% |
| V–O | 1.905 | 4 | 0.0025 | 0.0026 | 0.0029 | 0.0034 | 0.0043 | 0.0053 | 66% |
| V–O | 1.910 | 4 | 0.0028 | 0.0028 | 0.0033 | 0.0039 | 0.0051 | 0.0064 | 63% |
| V–O | 1.912 | 4 | 0.0029 | 0.0031 | 0.0036 | 0.0045 | 0.0059 | 0.0075 | 54% |
| V–O | 1.964 | 2 | 0.0028 | 0.0029 | 0.0032 | 0.0038 | 0.0050 | 0.0062 | 73% |
| V–O | 1.977 | 2 | 0.0031 | 0.0032 | 0.0037 | 0.0045 | 0.0059 | 0.0074 | 59% |
| V–O | 1.978 | 2 | 0.0028 | 0.0030 | 0.0034 | 0.0041 | 0.0054 | 0.0067 | 71% |

Where a shell is narrow, a measurement sees its thermal σ² and the static variance of its lengths added together. By kind, and split at any gap of over 0.2 Å, these are:

| Pair | Contacts in the primitive cell | Mean length (Å) | Static variance (Å²) | Thermal σ² at 20 K (Å²) | At 300 K | Range of lengths (Å) | Range of σ² at 300 K |
| --- | --- | --- | --- | --- | --- | --- | --- |
| Ca–O | 12 | 2.345 | 0.0003 | 0.0042 | 0.0075 | 2.319 to 2.365 | 0.0066 to 0.0083 |
| Ti–O | 24 | 1.961 | 0.0187 | 0.0030 | 0.0047 | 1.791 to 2.271 | 0.0026 to 0.0103 |
| V–O | 38 | 1.814 | 0.0184 | 0.0023 | 0.0030 | 1.607 to 1.978 | 0.0015 to 0.0045 |

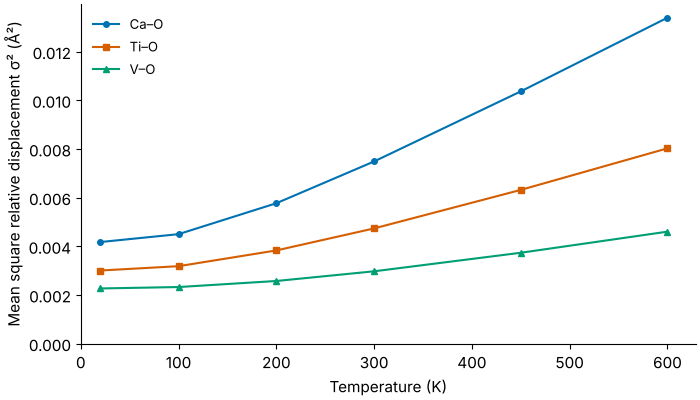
The mean σ² of each kind of near contact in F1. A stiff bond has a small value that rises slowly.

#### Pair distribution

Every pair within 13.5 Å adds a Gaussian of variance σ² at its distance. With ρᵢⱼ(r) the pairs of two elements per Å and per atom, each counted from both of its atoms, ρ the atoms per Å³ and w an element's weight, G(r) = Σ wᵢ·wⱼ·ρᵢⱼ(r)/(⟨w⟩²·r) − 4πr·ρ. Here ρ = 1/12.833. For X-rays w is taken as the atomic number, and for neutrons it is the natural element's scattering length in pymatgen's table. That length is negative for Ti and V, whose pairs with the other elements give negative peaks. At 300 K, in 1/Å²:

| r (Å) | X-rays | neutrons |
| --- | --- | --- |
| 1.20 | −1.18 | −1.18 |
| 1.30 | −1.27 | −1.27 |
| 1.40 | −1.37 | −1.37 |
| 1.50 | −1.44 | −1.47 |
| 1.60 | 1.02 | −1.91 |
| 1.70 | 0.74 | −2.16 |
| 1.80 | 0.82 | −3.80 |
| 1.90 | 3.75 | −4.98 |
| 2.00 | 0.85 | −3.44 |
| 2.10 | −0.90 | −3.00 |
| 2.20 | −1.03 | −1.99 |
| 2.30 | −0.60 | 0.50 |
| 2.40 | −0.92 | 1.26 |
| 2.50 | −1.56 | 0.99 |
| 2.60 | −1.40 | 3.33 |
| 2.70 | −0.72 | 8.11 |
| 2.80 | −0.97 | 7.15 |
| 2.90 | −1.22 | 3.69 |
| 3.00 | −0.42 | 1.29 |
| 3.10 | 1.26 | 0.04 |
| 3.20 | −1.16 | −0.29 |
| 3.30 | −1.76 | −0.61 |
| 3.40 | −1.63 | −1.04 |
| 3.50 | −0.17 | −1.14 |
| 3.60 | 3.46 | 0.27 |
| 3.70 | 3.16 | −0.17 |
| 3.80 | 0.46 | −1.92 |
| 3.90 | 0.39 | −2.25 |
| 4.00 | 0.82 | −2.85 |
| 4.10 | 1.16 | −4.18 |
| 4.20 | 0.75 | −4.63 |
| 4.30 | −0.54 | −3.24 |
| 4.40 | −0.77 | −1.52 |
| 4.50 | −0.02 | 0.47 |
| 4.60 | 0.77 | 2.85 |
| 4.70 | 1.26 | 3.71 |
| 4.80 | 0.74 | 2.92 |
| 4.90 | 0.00 | 2.11 |
| 5.00 | −0.82 | 1.51 |
| 5.10 | −0.87 | 1.44 |
| 5.20 | −0.47 | 1.92 |
| 5.30 | −0.33 | 1.82 |
| 5.40 | −0.32 | 0.39 |
| 5.50 | −0.51 | −1.19 |
| 5.60 | −1.40 | −0.81 |
| 5.70 | −1.46 | 0.38 |
| 5.80 | −0.90 | 0.85 |
| 5.90 | −0.25 | 0.65 |
| 6.00 | 0.28 | −0.44 |
| 6.10 | −0.39 | −1.17 |
| 6.20 | −0.11 | −1.42 |
| 6.30 | 0.94 | −1.69 |
| 6.40 | 0.94 | −1.79 |
| 6.50 | 0.15 | −1.83 |
| 6.60 | −0.13 | −2.02 |
| 6.70 | −0.36 | −1.99 |
| 6.80 | −1.07 | −1.53 |
| 6.90 | −1.09 | −0.89 |
| 7.00 | −0.06 | −0.26 |
| 7.10 | 0.66 | 0.44 |
| 7.20 | 0.63 | 1.63 |
| 7.30 | 0.95 | 2.93 |
| 7.40 | 0.81 | 2.35 |
| 7.50 | 1.11 | 1.16 |
| 7.60 | 1.13 | 1.25 |
| 7.70 | 1.12 | 2.99 |
| 7.80 | 1.03 | 3.78 |
| 7.90 | 0.38 | 2.38 |
| 8.00 | −0.14 | 0.57 |

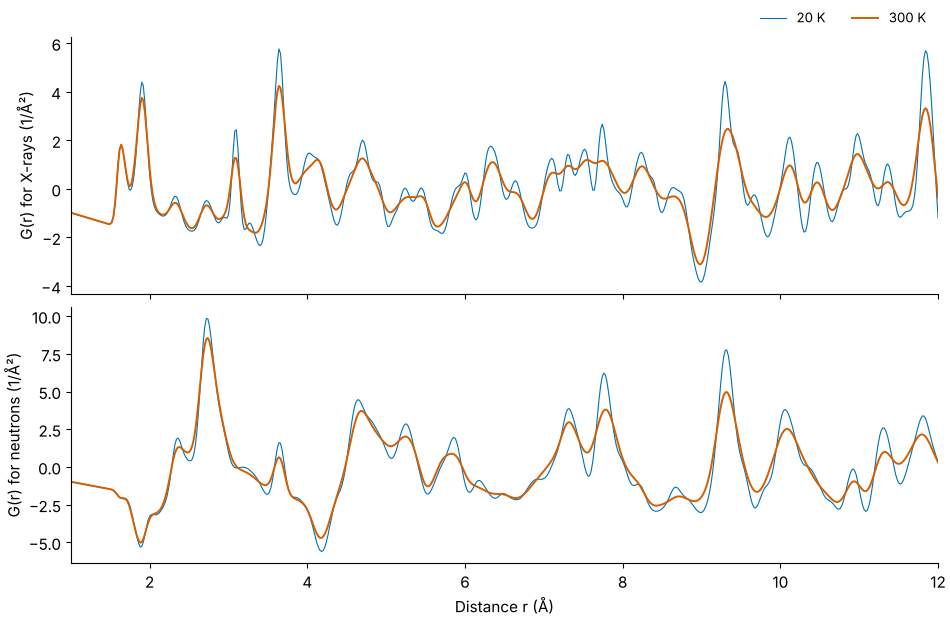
The reduced pair distribution function of F1 at 20 and 300 K, weighted for X-rays and for neutrons. The peaks' widths come from harmonic vibration alone, with no instrument's blur.

#### Kinetic energies and isotopes

An atom's kinetic energy K is half of its share of every mode's energy, and its mean force constant is its mass times its mean square angular frequency. K exceeds the classical 3kT/2 by an amount that, when hot, goes as the force constant over the mass, so among one element's sites the stiffest draws the heavy isotopes most. Modes too soft to count elsewhere are given their classical energy here. For a nominal isotope one unit heavier than the element's mean mass m, whether or not it has one, ln β = (K/kT − 3/2)/(m + 1), to first order in the mass. For the first site below at 300 K that is (55.906/25.852 − 1.5)/(16.00 + 1) = 38.98×10⁻³. Between two phases at equilibrium the difference of their 1000 ln β is the vibrational part of the fractionation, per thousand. In the heaviest elements the nucleus's size matters more.

| Element | Atoms | Nearest neighbour (Å) | K at 20 K (meV) | K at 300 K | K at 600 K | Force constant (N/m) | 1000 ln β at 300 K | At 600 K |
| --- | --- | --- | --- | --- | --- | --- | --- | --- |
| O | 2 | 1.899 | 43.453 | 55.906 | 87.052 | 251 | 38.98 | 10.80 |
| O | 2 | 1.607 | 40.706 | 56.315 | 87.839 | 280 | 39.91 | 11.70 |
| O | 2 | 1.912 | 41.786 | 54.395 | 86.089 | 224 | 35.54 | 9.71 |
| O | 2 | 1.686 | 40.430 | 55.092 | 86.808 | 247 | 37.12 | 10.53 |
| O | 2 | 1.910 | 43.977 | 55.876 | 86.947 | 247 | 38.91 | 10.68 |
| O | 2 | 1.678 | 39.842 | 55.035 | 86.818 | 248 | 36.99 | 10.54 |
| O | 2 | 1.902 | 43.701 | 56.664 | 87.498 | 263 | 40.70 | 11.31 |
| O | 2 | 1.791 | 42.849 | 56.159 | 87.246 | 257 | 39.55 | 11.02 |
| O | 2 | 1.905 | 43.376 | 56.368 | 87.318 | 258 | 40.03 | 11.11 |
| O | 2 | 1.758 | 42.197 | 55.205 | 86.695 | 242 | 37.38 | 10.40 |
| O | 2 | 1.629 | 39.105 | 55.653 | 87.435 | 269 | 38.40 | 11.24 |
| O | 2 | 1.627 | 41.482 | 56.317 | 87.721 | 275 | 39.91 | 11.56 |
| O | 2 | 1.688 | 39.477 | 55.079 | 86.912 | 252 | 37.09 | 10.65 |
| O | 2 | 1.620 | 39.123 | 55.808 | 87.558 | 272 | 38.75 | 11.38 |
| O | 2 | 1.868 | 39.549 | 53.634 | 85.810 | 219 | 33.81 | 9.39 |
| Ca | 2 | 2.319 | 19.235 | 42.496 | 79.468 | 123 | 3.50 | 0.90 |
| Ti | 2 | 1.791 | 30.471 | 48.295 | 82.694 | 402 | 7.53 | 2.03 |
| Ti | 2 | 1.818 | 28.590 | 47.530 | 82.273 | 369 | 6.93 | 1.87 |
| V | 2 | 1.629 | 36.389 | 53.057 | 85.675 | 693 | 10.63 | 3.02 |
| V | 2 | 1.620 | 33.992 | 51.196 | 84.533 | 593 | 9.25 | 2.60 |
| V | 2 | 1.607 | 34.000 | 51.154 | 84.510 | 591 | 9.22 | 2.59 |
| V | 2 | 1.627 | 36.404 | 52.967 | 85.609 | 687 | 10.57 | 3.00 |

### Limits

As a test, six supercells were drawn from the harmonic phonons' own distribution of displacements, with zero-point motion. This is the rms force that the harmonic constants miss in them, as a share of the whole, at the first of 100, 300 and 600 K where it passes 40%. The test's supercell is smaller than the phonons', and has harmonic constants of its own. A large share need not shift an element's mean frequency much.

| T (K) | All atoms of F1 | O | Ca | Ti | V |
| --- | --- | --- | --- | --- | --- |
| 600 | 34% | 33% | 41% | 35% | 35% |

The motion is harmonic, so the peaks are symmetric. These values have no error bar of their own. With the force constants interpolated between the supercell's own wave vectors, F1 has imaginary modes down to 0.37i THz, which are left out of any sum that meets them. At q = (1/5, 0, 1/5) in the conventional cell's reciprocal axes, interpolation gives 0.37i THz, and a supercell that holds that wave vector gives 0.53 THz. So that mode is an artefact of the interpolation. False softness tends to overstate the atoms' thermal motion, and makes other values that hang on the lowest modes less sure. For Ca in F1 41% of the rms force isn't harmonic at 600 K, so that element's motion is rough from there. No separate long-range electric term is added to the phonons, so the splitting of longitudinal from transverse optical modes is missing at Γ and rough near it. The list of V–O contacts stops at a gap after 1.978 Å. The next, at 2.197 Å, is still a close one, so the count doesn't give the coordination number.

## Optical properties of CaTi2V4O15 in polymorph F1

Values are for ordering F1-1 (C2/m) alone. It stands for 98% of this polymorph's weight at 300 K, which includes any orderings that have no DFT of their own.

#### Set-up

The cell has 44 atoms, and these vectors in Å, which fix the axes x, y and z and all fractional coordinates: a₁ = (0.0000, -3.6296, 0.0000); a₂ = (-7.4712, 1.8148, -0.0360); a₃ = (3.2705, 0.0000, -20.5230). The ground state is that of r²SCAN+rVV10 in VASP, at 600 eV on a 5×3×1 mesh, with 352 valence electrons.

```
       N       E                     dE             d eps       ncg     rms          rms(c)
DAV:   1    -0.509435615955E+03   -0.50944E+03   -0.10859E+01  6344   0.281E+01    0.655E+00
DAV:   2    -0.509377478250E+03    0.58138E-01   -0.48639E+00  6472   0.317E+01    0.721E+00
DAV:   3    -0.508656521506E+03    0.72096E+00   -0.12885E+00  6496   0.193E+01    0.136E+00
DAV:   4    -0.508679395480E+03   -0.22874E-01   -0.29706E-01  6640   0.433E+00    0.906E-01
DAV:   5    -0.508680164880E+03   -0.76940E-03   -0.55132E-02  6768   0.258E+00    0.681E-01
DAV:   6    -0.508678946706E+03    0.12182E-02   -0.18217E-02  6608   0.141E+00    0.425E-01
DAV:   7    -0.508678800634E+03    0.14607E-03   -0.64458E-03  6632   0.773E-01    0.180E-01
DAV:   8    -0.508678840457E+03   -0.39822E-04   -0.27724E-03  6528   0.444E-01    0.874E-02
DAV:   9    -0.508678841492E+03   -0.10350E-05   -0.85735E-04  5864   0.274E-01    0.470E-02
DAV:  10    -0.508678856234E+03   -0.14742E-04   -0.23928E-04  4952   0.119E-01    0.313E-02
DAV:  11    -0.508678859834E+03   -0.35998E-05   -0.76670E-05  3808   0.683E-02
   1 F= -.50867886E+03 E0= -.50867886E+03  d E =-.237433E-25
```

Its density was then held while many empty bands were found on other meshes. ε₂ is the sum of the squared dipoles of all the vertical transitions at each energy, broadened by Gaussians of 0.1 eV, since tetrahedra need too much memory in so large a cell. This treats electrons and holes as independent, so it has no excitons, no local fields and no transitions that need a phonon. These are the optical run's main settings.

```
ENCUT = 600
NBANDS = 341
ISMEAR = 0
SIGMA = 0.1
METAGGA = R2SCAN
LUSE_VDW = True
BPARAM = 11.95
CPARAM = 0.0093
ICHARG = 11
LOPTICS = True
OMEGAMAX = 120
NEDOS = 12001
CSHIFT = 1e-06
```

#### Convergence

On the 5×2×1 mesh VASP's real part begins with the static tensor:

```
  frequency dependent      REAL DIELECTRIC FUNCTION (independent particle, no local field effects) density-density
     E(ev)        X           Y           Z
    0.000000    5.338278    5.259603    5.507562
```

On the 7×3×1 mesh VASP's real part begins with the static tensor:

```
  frequency dependent      REAL DIELECTRIC FUNCTION (independent particle, no local field effects) density-density
     E(ev)        X           Y           Z
    0.000000    5.348240    5.309055    5.522908
```

| Mesh | Distinct points | Bands | Complete to (eV) | Least direct gap (eV) | ε₁(0) along x | Along y | Along z | Mean |
| --- | --- | --- | --- | --- | --- | --- | --- | --- |
| 5×2×1 | 6 | 344 | 23.18 | 2.422 | 5.337 | 5.259 | 5.507 | 5.368 |
| 7×3×1 | 11 | 352 | 23.93 | 2.435 | 5.347 | 5.308 | 5.522 | 5.392 |

A run is complete up to its top band's lowest level, measured from the valence top. VASP rounds the number of bands up to suit its processors, so two meshes can have unlike numbers. The finer mesh is the one used from here on. As a check, the static limit was also summed directly from the dipoles at the mesh's points, as ε = 1 + (8π e²/V) Σ w r²/ΔE, where r² is the squared dipole as a mean over x, y and z, with e² = 14.400 eV Å, V = 556.95 Å³ and w each point's weight with its spins. That gives 5.393, against 5.393 from VASP. Up to 21 eV, where both runs are complete, this sum is 5.179 on the coarser mesh and 5.188 on the finer. The table shows how this sum and the oscillator strengths build up with the transitions' energy.

| Up to (eV) | ε₁(0) so far | Electrons' worth of strength |
| --- | --- | --- |
| 3 | 1.091 | 0.30 |
| 4 | 1.796 | 3.90 |
| 5 | 2.650 | 10.86 |
| 6 | 3.373 | 19.61 |
| 7 | 3.855 | 27.75 |
| 8 | 4.252 | 36.80 |
| 9 | 4.549 | 45.37 |
| 10 | 4.705 | 50.99 |
| 12 | 4.848 | 57.85 |
| 14 | 4.938 | 63.94 |
| 16 | 5.013 | 70.79 |
| 18 | 5.083 | 78.91 |
| 20 | 5.150 | 88.78 |
| 22 | 5.223 | 101.76 |
| 24 | 5.275 | 112.74 |
| 26 | 5.305 | 120.36 |
| 28 | 5.324 | 125.95 |
| 30 | 5.335 | 129.72 |
| all | 5.393 | 168.69 |

A complete set of bands would give about the cell's 352 electrons, so 183 are missing, all in transitions above 23.93 eV. One electron's strength at the energy ΔE adds (4π e² ħ²/mV)/ΔE² = 2.48 eV²/ΔE² to the static permittivity. So the permittivity here is too low, by at most 183 × 2.48/23.93² = 0.79, and by less as far as those transitions lie higher.

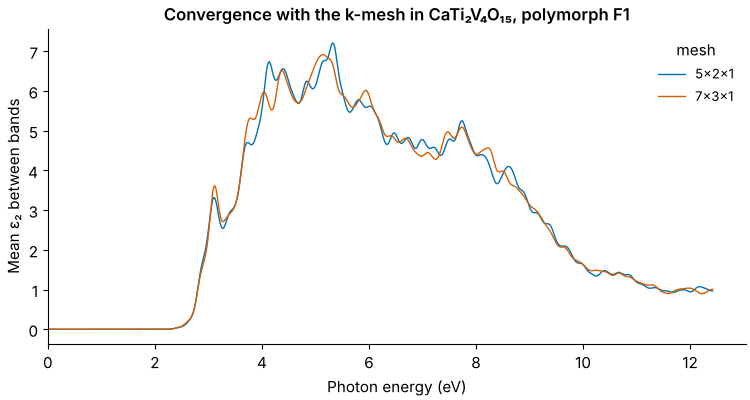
The mean ε₂ of transitions between bands on each k-mesh, as calculated, with no shift and no further smoothing.

#### The gap

The band edges were sought on the finer mesh and in a further run at the held density, at Γ and at the band edges' own points. These are VASP's levels in eV round the gap, where the edges and the least direct gap lie.

```
 k-point     2 :       0.4286    0.0000    0.0000
  band No.  band energies     occupation
    175       2.1102      2.00000
    176       2.1376      2.00000
    177       4.7854      0.00000
    178       4.7955      0.00000
 k-point     1 :       0.0000    0.3333    0.0000
  band No.  band energies     occupation
    175       1.9334      2.00000
    176       1.9564      2.00000
    177       4.3913      0.00000
    178       4.5342      0.00000
```

So r²SCAN+rVV10 has the valence top at (0.429, 0, 0) and the conduction bottom at (0, 0.333, 0), and its gap is 4.3913 − 2.1376 = 2.254 eV. The least direct gap is 2.435 eV, at (0, 0.333, 0).

A semilocal functional tends to make gaps too narrow, so the levels were calculated again in the hybrid HSE06. A gap needs fewer k-points than a spectrum does. It was run at 500 eV on a 5×2×1 mesh, with the band edges' own points added at no weight where the mesh lacks them. r²SCAN was run first with the same settings and no rVV10, to give the starting orbitals and a gap to compare with.

```
 k-point     7 :       0.4286    0.0000    0.0000
  band No.  band energies     occupation
    175       2.1239      2.00000
    176       2.1512      2.00000
    177       4.8015      0.00000
    178       4.8116      0.00000
 k-point     4 :       0.0000    0.5000    0.0000
  band No.  band energies     occupation
    175       1.9507      2.00000
    176       1.9793      2.00000
    177       4.4049      0.00000
    178       4.5769      0.00000
```

Its gap is 4.4049 − 2.1512 = 2.254 eV, and its least direct gap among these few points 2.426 eV. The hybrid then took these settings and cycles.

```
ENCUT = 500
NBANDS = 212
GGA = PE
LHFCALC = True
HFSCREEN = 0.20787
PRECFOCK = Fast
```

```
       N       E                     dE             d eps       ncg     rms          rms(c)
DAV:   1    -0.494078575000E+03   -0.49408E+03   -0.88926E+00  6188   0.319E+01    0.485E+00
DAV:   2    -0.493759575014E+03    0.31900E+00   -0.10091E+00  6472   0.115E+01    0.260E+00
DAV:   3    -0.493742740302E+03    0.16835E-01   -0.49312E-01  6548   0.643E+00    0.259E+00
DAV:   4    -0.493727501920E+03    0.15238E-01   -0.10001E-01  6392   0.304E+00    0.188E+00
DAV:   5    -0.493719150133E+03    0.83518E-02   -0.54853E-02  5728   0.166E+00    0.124E+00
DAV:   6    -0.493719825724E+03   -0.67559E-03   -0.13362E-02  4700   0.105E+00    0.898E-01
DAV:   7    -0.493717560888E+03    0.22648E-02   -0.27883E-03  3044   0.717E-01    0.663E-01
DAV:   8    -0.493717477399E+03    0.83488E-04   -0.46741E-03  3676   0.485E-01    0.502E-01
DAV:   9    -0.493717334849E+03    0.14255E-03   -0.10242E-03  2544   0.425E-01
   1 F= -.49371733E+03 E0= -.49371733E+03  d E =-.654822E-13
```

These are its levels at every point that was run.

```
 k-point     1 :       0.0000    0.0000    0.0000
  band No.  band energies     occupation
    175       1.2239      2.00000
    176       1.2253      2.00000
    177       4.9251      0.00000
    178       4.9358      0.00000
 k-point     2 :       0.2000    0.0000    0.0000
  band No.  band energies     occupation
    175       1.2945      2.00000
    176       1.3093      2.00000
    177       5.1564      0.00000
    178       5.2567      0.00000
 k-point     3 :       0.4000    0.0000    0.0000
  band No.  band energies     occupation
    175       1.4754      2.00000
    176       1.5057      2.00000
    177       5.2883      0.00000
    178       5.3031      0.00000
 k-point     4 :       0.0000    0.5000    0.0000
  band No.  band energies     occupation
    175       1.2574      2.00000
    176       1.2837      2.00000
    177       4.8797      0.00000
    178       5.0750      0.00000
 k-point     5 :       0.2000    0.5000    0.0000
  band No.  band energies     occupation
    175       1.2927      2.00000
    176       1.3059      2.00000
    177       5.1701      0.00000
    178       5.2829      0.00000
 k-point     6 :       0.4000    0.5000    0.0000
  band No.  band energies     occupation
    175       1.4740      2.00000
    176       1.5091      2.00000
    177       5.3034      0.00000
    178       5.3070      0.00000
 k-point     7 :       0.4286    0.0000    0.0000
  band No.  band energies     occupation
    175       1.4927      2.00000
    176       1.5192      2.00000
    177       5.3088      0.00000
    178       5.3234      0.00000
 k-point     8 :       0.0000    0.3333    0.0000
  band No.  band energies     occupation
    175       1.2551      2.00000
    176       1.2763      2.00000
    177       4.8835      0.00000
    178       5.0440      0.00000
```

The valence top lies at (0.429, 0, 0) and the conduction bottom at (0, 0.5, 0), so the gap is 4.8797 − 1.5192 = 3.360 eV. Among these points the least direct gap is 3.596 eV, at (0, 0.5, 0). At the same settings the hybrid thus changes the gap by +1.107 eV. Those settings, with no rVV10, a lower cutoff and fewer points, take the gap from r²SCAN+rVV10's 2.254 to 2.254 eV, which no error bar here covers. Against the gap of the spectrum's own bands, HSE06's lies 3.3605 − 2.2537 = 1.1068 eV higher. Moving all their empty levels up by that puts their least direct gap at 2.435 + 1.107 = 3.54 eV.

For an error bar both were run again on a 3×2×1 mesh. First r²SCAN, then HSE06:

```
 k-point     5 :       0.4286    0.0000    0.0000
  band No.  band energies     occupation
    175       2.1241      2.00000
    176       2.1516      2.00000
    177       4.8062      0.00000
    178       4.8167      0.00000
 k-point     3 :       0.0000    0.5000    0.0000
  band No.  band energies     occupation
    175       1.9479      2.00000
    176       1.9762      2.00000
    177       4.4101      0.00000
    178       4.5796      0.00000
```

```
 k-point     5 :       0.4286    0.0000    0.0000
  band No.  band energies     occupation
    175       1.4920      2.00000
    176       1.5186      2.00000
    177       5.3156      0.00000
    178       5.3313      0.00000
 k-point     3 :       0.0000    0.5000    0.0000
  band No.  band energies     occupation
    175       1.2551      2.00000
    176       1.2807      2.00000
    177       4.8866      0.00000
    178       5.0789      0.00000
```

Here the gaps are 4.4101 − 2.1516 = 2.258 eV and 4.8866 − 1.5186 = 3.368 eV, so the hybrid's change is +1.109 eV. HSE06's gaps on the two meshes differ by |3.3605 − 3.3680| = 0.0075 eV.

Spin–orbit coupling was left out, since no p, d or f shell of arsenic or a heavier element makes up 5% of either band edge.

#### Which transitions are allowed

A transition's oscillator strength along an axis is f = ΔE |r|² / (ħ²/2m), with r the dipole between its two states, read from VASP's file WAVEDER. It is added up over degenerate levels, for one spin. ħ²/2m is 3.810 eV Å². Here and below, physical constants are CODATA's. V1 is the highest filled band and C1 the lowest empty one. Here a transition counts as allowed if f reaches 0.05 along some axis, as forbidden if it stays under 0.001, and as weak in between. These are the lowest at the points of the further run, among those from at most the 11 highest filled bands to at most the 7 lowest empty ones, with r²SCAN+rVV10's own energies.

At (0, 0.333, 0):

| ΔE (eV) | From | To | r² along x, y, z (Å²) | f along x | f along y | f along z | Kind |
| --- | --- | --- | --- | --- | --- | --- | --- |
| 2.435 | V1 (O p 95%) | C1 (V d 69% and Ti d 20%) | 0.0000, 0.0820, 0.0000 | 0.0000 | 0.0524 | 0.0000 | allowed |
| 2.458 | V2 (O p 95%) | C1 (V d 69% and Ti d 20%) | 0.0000, 0.0027, 0.0000 | 0.0000 | 0.0018 | 0.0000 | weak |
| 2.578 | V1 (O p 95%) | C2 (V d 69%, Ti d 18% and O p 11%) | 0.0000, 0.0002, 0.0000 | 0.0000 | 0.0001 | 0.0000 | forbidden |
| 2.601 | V2 (O p 95%) | C2 (V d 69%, Ti d 18% and O p 11%) | 0.0000, 0.0554, 0.0000 | 0.0000 | 0.0378 | 0.0000 | weak |
| 2.605 | V3 (O p 96%) | C1 (V d 69% and Ti d 20%) | 0.0000, 0.0553, 0.0000 | 0.0000 | 0.0378 | 0.0000 | weak |
| 2.711 | V1 (O p 95%) | C3 (V d 67%, Ti d 18% and O p 13%) | 0.0000, 0.0013, 0.0000 | 0.0000 | 0.0009 | 0.0000 | forbidden |
| 2.734 | V2 (O p 95%) | C3 (V d 67%, Ti d 18% and O p 13%) | 0.0000, 0.0036, 0.0000 | 0.0000 | 0.0026 | 0.0000 | weak |
| 2.748 | V3 (O p 96%) | C2 (V d 69%, Ti d 18% and O p 11%) | 0.0000, 0.0217, 0.0000 | 0.0000 | 0.0157 | 0.0000 | weak |
| 2.788 | V4 (O p 93%) | C1 (V d 69% and Ti d 20%) | 0.0000, 0.0014, 0.0000 | 0.0000 | 0.0010 | 0.0000 | weak |
| 2.798 | V1 (O p 95%) | C4 (V d 71% and O p 17%) | 0.0000, 0.0001, 0.0000 | 0.0000 | 0.0001 | 0.0000 | forbidden |
| 2.804 | V5 (O p 94%) | C1 (V d 69% and Ti d 20%) | 0.0000, 0.0054, 0.0000 | 0.0000 | 0.0040 | 0.0000 | weak |
| 2.821 | V2 (O p 95%) | C4 (V d 71% and O p 17%) | 0.0000, 0.0001, 0.0000 | 0.0000 | 0.0001 | 0.0000 | forbidden |

At (0.429, 0, 0):

| ΔE (eV) | From | To | r² along x, y, z (Å²) | f along x | f along y | f along z | Kind |
| --- | --- | --- | --- | --- | --- | --- | --- |
| 2.648 | V1 (O p 95%) | C1 (V d 76% and O p 14%) | 0.0009, 0.0045, 0.0052 | 0.0006 | 0.0032 | 0.0036 | weak |
| 2.658 | V1 (O p 95%) | C2 (V d 78% and O p 15%) | 0.0006, 0.0000, 0.0169 | 0.0004 | 0.0000 | 0.0118 | weak |
| 2.675 | V2 (O p 94%) | C1 (V d 76% and O p 14%) | 0.0007, 0.0006, 0.0037 | 0.0005 | 0.0004 | 0.0026 | weak |
| 2.685 | V2 (O p 94%) | C2 (V d 78% and O p 15%) | 0.0017, 0.0058, 0.0015 | 0.0012 | 0.0041 | 0.0010 | weak |
| 2.797 | V1 (O p 95%) | C3 (V d 75% and O p 12%) | 0.0152, 0.0139, 0.0001 | 0.0112 | 0.0102 | 0.0001 | weak |
| 2.824 | V2 (O p 94%) | C3 (V d 75% and O p 12%) | 0.0366, 0.0001, 0.0000 | 0.0271 | 0.0001 | 0.0000 | weak |
| 2.851 | V1 (O p 95%) | C4 (V d 77% and O p 14%) | 0.0546, 0.0000, 0.0001 | 0.0408 | 0.0000 | 0.0001 | weak |
| 2.869 | V3 (O p 93%) | C1 (V d 76% and O p 14%) | 0.0010, 0.0004, 0.0001 | 0.0008 | 0.0003 | 0.0001 | forbidden |
| 2.878 | V2 (O p 94%) | C4 (V d 77% and O p 14%) | 0.0133, 0.0199, 0.0000 | 0.0101 | 0.0150 | 0.0000 | weak |
| 2.879 | V3 (O p 93%) | C2 (V d 78% and O p 15%) | 0.0000, 0.0009, 0.0047 | 0.0000 | 0.0006 | 0.0035 | weak |
| 2.895 | V4 (O p 92%) | C1 (V d 76% and O p 14%) | 0.0169, 0.0090, 0.0066 | 0.0128 | 0.0068 | 0.0050 | weak |
| 2.905 | V4 (O p 92%) | C2 (V d 78% and O p 15%) | 0.0016, 0.0000, 0.0025 | 0.0012 | 0.0000 | 0.0019 | weak |

At Γ:

| ΔE (eV) | From | To | r² along x, y, z (Å²) | f along x | f along y | f along z | Kind |
| --- | --- | --- | --- | --- | --- | --- | --- |
| 2.525 | V1+2 (O p 95%) | C1 (V d 68%, Ti d 20% and O p 10%) | 0.0000, 0.0520, 0.0000 | 0.0000 | 0.0344 | 0.0000 | weak |
| 2.537 | V1+2 (O p 95%) | C2 (V d 70% and Ti d 19%) | 0.0000, 0.0000, 0.0000 | 0.0000 | 0.0000 | 0.0000 | forbidden |
| 2.771 | V3 (O p 96%) | C1 (V d 68%, Ti d 20% and O p 10%) | 0.0000, 0.0000, 0.0000 | 0.0000 | 0.0000 | 0.0000 | forbidden |
| 2.776 | V1+2 (O p 95%) | C3 (V d 66%, Ti d 18% and O p 14%) | 0.0000, 0.0429, 0.0000 | 0.0000 | 0.0312 | 0.0000 | weak |
| 2.784 | V3 (O p 96%) | C2 (V d 70% and Ti d 19%) | 0.0000, 0.0883, 0.0000 | 0.0000 | 0.0645 | 0.0000 | allowed |
| 2.809 | V4 (O p 97%) | C1 (V d 68%, Ti d 20% and O p 10%) | 0.0000, 0.1314, 0.0000 | 0.0000 | 0.0969 | 0.0000 | allowed |
| 2.822 | V4 (O p 97%) | C2 (V d 70% and Ti d 19%) | 0.0000, 0.0000, 0.0000 | 0.0000 | 0.0000 | 0.0000 | forbidden |
| 2.857 | V5 (O p 94%) | C1 (V d 68%, Ti d 20% and O p 10%) | 0.0000, 0.0000, 0.0000 | 0.0000 | 0.0000 | 0.0000 | forbidden |
| 2.870 | V5 (O p 94%) | C2 (V d 70% and Ti d 19%) | 0.0000, 0.0317, 0.0000 | 0.0000 | 0.0239 | 0.0000 | weak |
| 2.876 | V6 (O p 94%) | C1 (V d 68%, Ti d 20% and O p 10%) | 0.0000, 0.0194, 0.0000 | 0.0000 | 0.0146 | 0.0000 | weak |
| 2.889 | V6 (O p 94%) | C2 (V d 70% and Ti d 19%) | 0.0000, 0.0000, 0.0000 | 0.0000 | 0.0000 | 0.0000 | forbidden |
| 2.915 | V1+2 (O p 95%) | C4 (V d 74% and O p 18%) | 0.0000, 0.0025, 0.0000 | 0.0000 | 0.0019 | 0.0000 | weak |

The lowest transition, at (0, 0.333, 0), goes from O p 95% to V d 69% and Ti d 20%. It is allowed, with f = 0.052 along y.

#### The spectrum

These are rows of VASP's imaginary part, every 0.1 eV and then every 0.5, on the 7×3×1 mesh, from just under the gap, before any shift.

```
  frequency dependent IMAGINARY DIELECTRIC FUNCTION (independent particle, no local field effects) density-density
     E(ev)      X         Y         Z
    2.200000    0.000000    0.000369    0.000000
    2.300000    0.000007    0.015061    0.000002
    2.400000    0.001025    0.091858    0.000340
    2.500000    0.021763    0.177625    0.012494
    2.600000    0.087243    0.352680    0.103943
    2.700000    0.218703    0.623219    0.269313
    2.800000    0.815234    1.725220    0.446174
    2.900000    1.164335    2.857736    0.902056
    3.000000    1.324077    3.984218    1.838340
    3.100000    1.988087    5.608336    3.067112
    3.200000    1.824616    4.325025    2.901840
    3.300000    2.240171    3.486454    2.474379
    3.400000    2.346414    3.834382    2.534779
    3.500000    2.621719    3.857556    2.918026
    3.600000    3.426276    4.469008    3.641225
    3.700000    4.296868    6.314476    4.251530
    3.800000    4.269000    7.011253    4.544611
    3.900000    4.318677    6.689208    5.155743
    4.000000    4.587253    6.525622    6.612517
    4.100000    4.436699    5.702057    7.235700
    4.200000    4.218212    5.530056    6.863827
    4.300000    4.920421    6.313903    7.347172
    4.400000    5.426891    6.337466    7.735267
    4.500000    5.736181    5.623797    6.965748
    4.600000    5.452451    5.455909    6.390609
    4.700000    5.386786    5.823587    5.956845
    4.800000    6.371039    5.800225    5.723968
    4.900000    7.463791    5.381859    6.112351
    5.000000    7.720656    5.640249    6.638017
    5.100000    7.823536    5.718009    7.159118
    5.200000    7.927413    5.561040    7.146910
    5.300000    8.106011    5.294097    6.808534
    5.400000    7.257647    4.989889    6.429140
    5.500000    6.629041    5.140290    5.958127
    5.600000    6.635574    4.732413    5.808808
    5.700000    6.175741    4.394110    6.152227
    5.800000    6.368838    4.455337    6.329952
    5.900000    6.839469    4.827643    6.208450
    6.000000    7.030716    4.928734    5.742639
    6.100000    6.291990    4.704936    5.485208
    6.200000    5.771177    4.291134    5.685838
    6.300000    5.275573    4.113574    5.292079
    6.400000    5.465842    3.974101    5.181639
    6.500000    5.573168    3.792604    4.929115
    6.600000    5.514358    3.974066    4.742755
    6.700000    5.301496    4.058816    5.003397
    6.800000    4.862202    3.859981    5.033626
    6.900000    4.878792    3.609627    4.749614
    7.000000    4.970528    3.548587    4.582344
    7.100000    4.729280    3.880981    4.818591
    7.200000    4.380751    3.833987    4.766131
    7.300000    4.394004    3.840850    4.760755
    7.400000    5.065583    3.702351    5.592216
    7.500000    5.567770    3.427005    5.859995
    7.600000    5.332678    3.530061    5.590001
    7.700000    5.083857    3.995594    6.120612
    7.800000    4.867734    3.795956    6.253713
    7.900000    4.461986    3.622361    5.706036
    8.000000    4.544867    3.441742    5.234309
    8.100000    4.630016    3.697567    5.105645
    8.200000    4.257545    4.224067    5.192163
    8.300000    4.147098    3.675034    5.398996
    8.400000    4.131858    2.940981    4.936593
    8.500000    4.145299    3.365457    4.464794
    8.600000    4.341894    2.964518    3.963882
    8.700000    4.563638    2.697397    3.589281
    8.800000    4.307483    2.742894    3.451665
    8.900000    3.949597    2.662693    3.368931
    9.000000    3.754188    2.619161    3.038729
    9.100000    3.781478    2.437285    2.857391
    9.200000    3.784804    2.026231    2.725744
    9.300000    3.382155    1.924986    2.596378
    9.400000    2.969249    1.872790    2.461082
    9.500000    2.501408    1.678734    2.340910
    9.600000    2.229938    1.785704    2.189436
    9.700000    1.972088    1.792947    2.250827
    9.800000    1.768475    1.591113    2.054980
    9.900000    1.669263    1.671101    1.829025
   10.000000    1.616238    1.516967    1.769423
   10.100000    1.445093    1.387493    1.671789
   10.200000    1.296760    1.556138    1.601832
   10.300000    1.298569    1.658741    1.481417
   10.400000    1.443780    1.536670    1.375944
   10.500000    1.404722    1.367521    1.378538
   10.600000    1.347457    1.263480    1.500166
   10.700000    1.351322    1.367680    1.497379
   10.800000    1.282258    1.398681    1.326934
   10.900000    1.269276    1.420312    1.221290
   11.000000    1.122344    1.370914    1.126193
   11.100000    1.101895    1.324985    1.024872
   11.200000    1.068451    1.238958    1.042946
   11.300000    1.003057    1.262525    1.080313
   11.400000    1.004233    1.107102    0.984886
   11.500000    0.914847    0.990269    0.886909
   11.600000    0.830672    0.998718    0.860175
   11.700000    0.772868    1.241114    0.878859
   11.800000    0.895633    1.283518    0.850070
   11.900000    1.040750    1.164860    0.862093
   12.000000    1.077554    1.159398    0.867950
   12.100000    0.952204    1.130919    0.835651
   12.200000    0.893646    1.059888    0.761504
   12.300000    0.896715    1.097276    0.824860
   12.400000    1.007360    1.184579    0.804951
   12.500000    1.128344    1.106754    0.791787
   13.000000    0.964746    0.879028    0.761607
   13.500000    0.971552    0.815341    0.740185
   14.000000    0.978523    0.836115    0.809671
   14.500000    0.859066    0.880636    0.868930
   15.000000    0.948223    0.955111    0.874071
   15.500000    1.034123    0.833633    0.850154
   16.000000    0.816531    0.909994    0.888283
   16.500000    0.777102    0.939073    1.129257
   17.000000    0.847310    1.042550    1.110750
   17.500000    0.752948    1.040358    0.984841
   18.000000    0.899994    0.943517    1.014193
   18.500000    0.921506    0.987623    0.856143
   19.000000    1.008130    0.934743    0.918576
   19.500000    1.046637    1.102808    1.059617
   20.000000    0.992172    1.463539    1.038768
   20.500000    1.212916    1.551255    1.097981
   21.000000    1.181693    1.352503    1.085142
   21.500000    1.255903    1.195912    1.185638
   22.000000    1.062690    1.181889    1.015540
   22.500000    1.065601    0.985744    0.965697
   23.000000    0.961846    0.985432    0.839256
   23.500000    0.834999    0.919563    0.813792
```

Every transition under 30 eV was moved up by the 1.107 eV that brings the gap to HSE06's, with its dipole kept, and ε₁ was found again. That takes the mean static permittivity from 5.39 to 4.69, with principal values from 4.50 to 4.99.

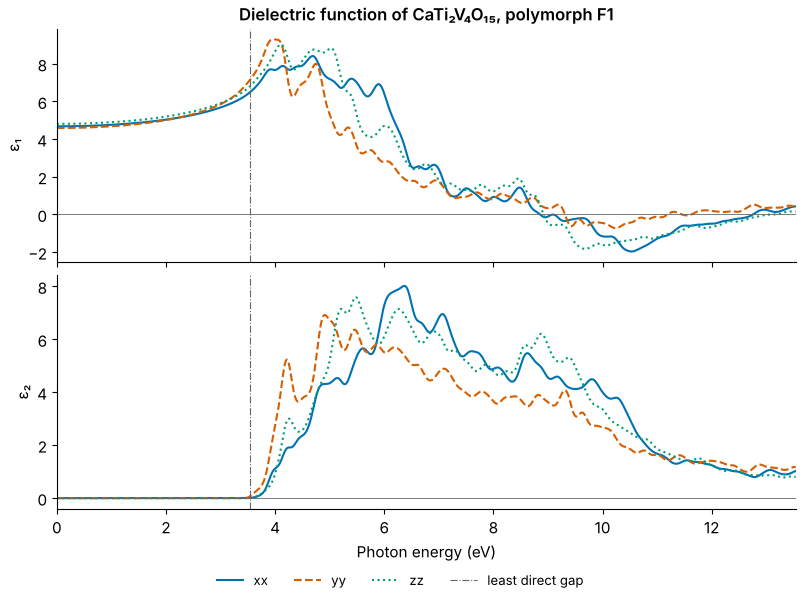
The real (top) and imaginary (bottom) diagonal parts of the dielectric tensor from independent transitions in r²SCAN+rVV10, moved up by 1.11 eV to HSE06's gap, smoothed by 0.05 eV.

The table gives the tensor that results, in the axes above, each value as a mean over 0.02 eV. The complex index is n + ik = √ε, the absorption coefficient is α = 4πk/λ, and the reflectance face on is |(√ε − 1)/(√ε + 1)|². In the table n, k and α are those of the mean of the tensor's diagonal, and R is the mean over its three principal polarisations.

| Energy (eV) | ε₁ xx | ε₁ yy | ε₁ zz | ε₁ xz | ε₂ xx | ε₂ yy | ε₂ zz | ε₂ xz | n | k | α (1/µm) | R (%) |
| --- | --- | --- | --- | --- | --- | --- | --- | --- | --- | --- | --- | --- |
| 0.0 | 4.68 | 4.59 | 4.81 | -0.23 | 0.00 | 0.00 | 0.00 | 0.00 | 2.166 | 0.000 | 0.00 | 13.6 |
| 0.5 | 4.70 | 4.61 | 4.83 | -0.24 | 0.00 | 0.00 | 0.00 | 0.00 | 2.171 | 0.000 | 0.00 | 13.6 |
| 1.0 | 4.76 | 4.68 | 4.90 | -0.24 | 0.00 | 0.00 | 0.00 | 0.00 | 2.186 | 0.000 | 0.00 | 13.9 |
| 1.5 | 4.87 | 4.81 | 5.01 | -0.26 | 0.00 | 0.00 | 0.00 | 0.00 | 2.213 | 0.000 | 0.00 | 14.2 |
| 2.0 | 5.03 | 5.01 | 5.20 | -0.28 | 0.00 | 0.00 | 0.00 | 0.00 | 2.254 | 0.000 | 0.00 | 14.8 |
| 2.5 | 5.29 | 5.33 | 5.47 | -0.32 | 0.00 | 0.00 | 0.00 | 0.00 | 2.316 | 0.000 | 0.00 | 15.7 |
| 2.6 | 5.35 | 5.41 | 5.54 | -0.33 | 0.00 | 0.00 | 0.00 | 0.00 | 2.331 | 0.000 | 0.00 | 16.0 |
| 2.7 | 5.42 | 5.50 | 5.62 | -0.34 | 0.00 | 0.00 | 0.00 | 0.00 | 2.348 | 0.000 | 0.00 | 16.2 |
| 2.8 | 5.50 | 5.61 | 5.71 | -0.35 | 0.00 | 0.00 | 0.00 | 0.00 | 2.367 | 0.000 | 0.00 | 16.5 |
| 2.9 | 5.58 | 5.72 | 5.80 | -0.36 | 0.00 | 0.00 | 0.00 | 0.00 | 2.388 | 0.000 | 0.00 | 16.8 |
| 3.0 | 5.68 | 5.85 | 5.91 | -0.38 | 0.00 | 0.00 | 0.00 | 0.00 | 2.411 | 0.000 | 0.00 | 17.1 |
| 3.1 | 5.78 | 6.00 | 6.02 | -0.40 | 0.00 | 0.00 | 0.00 | 0.00 | 2.437 | 0.000 | 0.00 | 17.5 |
| 3.2 | 5.90 | 6.18 | 6.16 | -0.42 | 0.00 | 0.00 | 0.00 | 0.00 | 2.466 | 0.000 | 0.00 | 17.9 |
| 3.3 | 6.04 | 6.39 | 6.31 | -0.44 | 0.00 | 0.00 | 0.00 | 0.00 | 2.499 | 0.000 | 0.00 | 18.3 |
| 3.4 | 6.20 | 6.67 | 6.48 | -0.47 | 0.00 | 0.00 | 0.00 | 0.00 | 2.540 | 0.000 | 0.00 | 18.9 |
| 3.5 | 6.39 | 7.00 | 6.70 | -0.51 | 0.00 | 0.00 | 0.00 | 0.00 | 2.588 | 0.000 | 0.00 | 19.5 |
| 3.6 | 6.64 | 7.37 | 6.97 | -0.56 | 0.02 | 0.18 | 0.01 | -0.01 | 2.645 | 0.013 | 0.48 | 20.3 |
| 3.7 | 6.94 | 7.83 | 7.32 | -0.62 | 0.08 | 0.34 | 0.10 | -0.04 | 2.714 | 0.032 | 1.20 | 21.2 |
| 3.8 | 7.37 | 8.54 | 7.67 | -0.67 | 0.20 | 0.58 | 0.26 | -0.07 | 2.804 | 0.062 | 2.39 | 22.4 |
| 3.9 | 7.78 | 9.33 | 8.09 | -0.71 | 0.76 | 1.59 | 0.43 | -0.14 | 2.903 | 0.160 | 6.32 | 23.8 |
| 4.0 | 7.60 | 9.25 | 8.69 | -0.78 | 1.16 | 2.75 | 0.85 | -0.13 | 2.930 | 0.271 | 10.99 | 24.4 |
| 4.1 | 7.90 | 9.36 | 9.13 | -1.00 | 1.28 | 3.85 | 1.76 | -0.34 | 2.991 | 0.385 | 15.98 | 25.6 |
| 4.2 | 7.80 | 7.89 | 8.69 | -0.70 | 1.97 | 5.62 | 3.02 | -0.70 | 2.915 | 0.606 | 25.82 | 26.0 |
| 4.3 | 7.64 | 5.97 | 7.63 | -0.59 | 1.83 | 4.48 | 2.94 | -0.36 | 2.721 | 0.567 | 24.71 | 23.6 |
| 4.4 | 7.91 | 6.61 | 7.77 | -0.77 | 2.21 | 3.50 | 2.47 | -0.59 | 2.770 | 0.492 | 21.95 | 23.4 |
| 4.5 | 7.85 | 6.98 | 8.15 | -0.61 | 2.34 | 3.82 | 2.53 | -0.52 | 2.815 | 0.515 | 23.49 | 24.1 |
| 4.6 | 8.22 | 7.16 | 8.59 | -0.83 | 2.58 | 3.84 | 2.89 | -0.63 | 2.878 | 0.539 | 25.15 | 24.9 |
| 4.7 | 8.52 | 7.95 | 8.80 | -0.72 | 3.36 | 4.36 | 3.58 | -0.89 | 2.971 | 0.634 | 30.19 | 26.5 |
| 4.8 | 7.97 | 8.01 | 8.67 | -0.46 | 4.26 | 6.18 | 4.20 | -0.91 | 2.981 | 0.819 | 39.83 | 27.9 |
| 4.9 | 7.37 | 6.22 | 8.54 | -0.58 | 4.31 | 7.09 | 4.54 | -0.75 | 2.870 | 0.926 | 45.99 | 27.8 |
| 5.0 | 7.18 | 5.31 | 8.88 | -0.69 | 4.31 | 6.69 | 5.07 | -1.05 | 2.831 | 0.946 | 47.96 | 27.7 |
| 5.1 | 7.05 | 4.52 | 8.69 | -0.50 | 4.54 | 6.55 | 6.52 | -1.46 | 2.801 | 1.047 | 54.14 | 28.3 |
| 5.2 | 6.61 | 4.09 | 7.30 | 0.20 | 4.49 | 5.74 | 7.29 | -1.54 | 2.681 | 1.089 | 57.41 | 27.5 |
| 5.3 | 6.97 | 4.64 | 6.46 | 0.58 | 4.19 | 5.51 | 6.88 | -0.93 | 2.664 | 1.037 | 55.72 | 26.9 |
| 5.4 | 7.28 | 4.55 | 6.47 | 0.24 | 4.84 | 6.30 | 7.29 | -0.47 | 2.716 | 1.130 | 61.87 | 28.3 |
| 5.5 | 7.02 | 3.51 | 5.13 | 0.05 | 5.39 | 6.38 | 7.72 | -0.57 | 2.603 | 1.248 | 69.58 | 28.9 |
| 5.6 | 6.52 | 3.16 | 4.34 | -0.07 | 5.74 | 5.66 | 6.97 | -0.38 | 2.488 | 1.231 | 69.86 | 27.6 |
| 5.7 | 6.17 | 3.44 | 4.12 | -0.44 | 5.50 | 5.45 | 6.44 | -0.52 | 2.446 | 1.185 | 68.44 | 26.6 |
| 5.8 | 6.57 | 3.39 | 4.11 | -0.58 | 5.38 | 5.75 | 5.99 | -0.78 | 2.458 | 1.162 | 68.29 | 26.4 |
| 5.9 | 7.07 | 2.91 | 4.42 | -0.66 | 6.25 | 5.80 | 5.74 | -1.24 | 2.493 | 1.189 | 71.10 | 27.0 |
| 6.0 | 6.45 | 2.76 | 4.77 | -0.36 | 7.40 | 5.42 | 6.10 | -1.69 | 2.500 | 1.261 | 76.67 | 27.6 |
| 6.1 | 5.51 | 2.85 | 4.62 | 0.06 | 7.73 | 5.61 | 6.62 | -1.93 | 2.476 | 1.344 | 83.07 | 28.5 |
| 6.2 | 4.83 | 2.43 | 4.12 | 0.62 | 7.83 | 5.72 | 7.11 | -2.11 | 2.415 | 1.426 | 89.61 | 29.4 |
| 6.3 | 4.25 | 2.05 | 3.32 | 1.42 | 7.92 | 5.57 | 7.15 | -1.88 | 2.324 | 1.481 | 94.56 | 30.0 |
| 6.4 | 3.37 | 1.81 | 2.78 | 1.82 | 8.12 | 5.31 | 6.84 | -1.12 | 2.226 | 1.517 | 98.43 | 30.3 |
| 6.5 | 2.35 | 1.76 | 2.45 | 1.71 | 7.31 | 4.98 | 6.45 | -0.49 | 2.098 | 1.489 | 98.07 | 29.4 |
| 6.6 | 2.60 | 1.77 | 2.35 | 1.51 | 6.63 | 5.10 | 5.99 | -0.13 | 2.069 | 1.428 | 95.51 | 28.3 |
| 6.7 | 2.45 | 1.37 | 2.62 | 1.28 | 6.66 | 4.80 | 5.80 | 0.22 | 2.036 | 1.413 | 95.95 | 27.8 |
| 6.8 | 2.40 | 1.54 | 2.73 | 0.88 | 6.20 | 4.44 | 6.13 | 0.46 | 2.029 | 1.377 | 94.91 | 26.8 |
| 6.9 | 2.70 | 1.82 | 2.25 | 0.36 | 6.36 | 4.46 | 6.35 | 0.45 | 2.051 | 1.395 | 97.55 | 26.9 |
| 7.0 | 2.48 | 1.78 | 1.84 | -0.03 | 6.84 | 4.79 | 6.23 | 0.10 | 2.040 | 1.459 | 103.50 | 28.1 |
| 7.1 | 1.60 | 1.40 | 1.43 | 0.00 | 7.03 | 4.93 | 5.79 | -0.41 | 1.947 | 1.521 | 109.42 | 29.0 |
| 7.2 | 0.97 | 0.98 | 1.69 | 0.26 | 6.33 | 4.73 | 5.47 | -0.63 | 1.852 | 1.488 | 108.55 | 28.3 |
| 7.3 | 0.93 | 0.84 | 1.51 | 0.64 | 5.79 | 4.32 | 5.67 | -0.71 | 1.798 | 1.463 | 108.21 | 27.8 |
| 7.4 | 1.13 | 0.95 | 1.29 | 0.84 | 5.30 | 4.11 | 5.32 | -0.36 | 1.755 | 1.399 | 104.91 | 26.6 |
| 7.5 | 1.47 | 0.92 | 1.32 | 0.66 | 5.44 | 3.98 | 5.19 | -0.24 | 1.769 | 1.377 | 104.65 | 26.1 |
| 7.6 | 1.23 | 1.06 | 1.21 | 0.71 | 5.57 | 3.80 | 4.95 | -0.32 | 1.744 | 1.368 | 105.41 | 25.8 |
| 7.7 | 1.06 | 1.22 | 1.48 | 0.79 | 5.52 | 3.93 | 4.73 | -0.19 | 1.753 | 1.349 | 105.27 | 25.5 |
| 7.8 | 0.72 | 1.00 | 1.62 | 0.72 | 5.35 | 4.08 | 5.00 | -0.09 | 1.739 | 1.382 | 109.28 | 26.3 |
| 7.9 | 0.72 | 0.82 | 1.29 | 0.63 | 4.89 | 3.89 | 5.06 | -0.09 | 1.681 | 1.373 | 109.90 | 26.0 |
| 8.0 | 0.99 | 0.78 | 1.20 | 0.57 | 4.87 | 3.64 | 4.77 | -0.19 | 1.662 | 1.332 | 107.99 | 25.0 |
| 8.1 | 0.83 | 1.10 | 1.38 | 0.75 | 4.97 | 3.53 | 4.59 | -0.39 | 1.674 | 1.303 | 106.96 | 24.4 |
| 8.2 | 0.65 | 1.08 | 1.59 | 1.06 | 4.73 | 3.84 | 4.78 | -0.19 | 1.687 | 1.319 | 109.64 | 25.3 |
| 8.3 | 0.82 | 0.93 | 1.43 | 1.04 | 4.40 | 3.80 | 4.78 | 0.07 | 1.661 | 1.303 | 109.60 | 25.0 |
| 8.4 | 1.26 | 0.82 | 1.84 | 0.95 | 4.39 | 3.87 | 4.74 | 0.21 | 1.708 | 1.269 | 108.06 | 24.3 |
| 8.5 | 1.53 | 0.58 | 1.95 | 0.88 | 5.03 | 3.73 | 5.54 | 0.25 | 1.776 | 1.342 | 115.62 | 25.8 |
| 8.6 | 0.92 | 0.64 | 1.18 | 0.83 | 5.56 | 3.45 | 5.86 | 0.21 | 1.725 | 1.436 | 125.20 | 27.3 |
| 8.7 | 0.29 | 0.98 | 1.02 | 1.07 | 5.34 | 3.53 | 5.57 | 0.22 | 1.679 | 1.433 | 126.39 | 27.5 |
| 8.8 | 0.14 | 0.74 | 0.98 | 1.18 | 5.08 | 3.98 | 6.06 | 0.61 | 1.688 | 1.492 | 133.07 | 29.2 |
| 8.9 | -0.15 | 0.38 | 0.11 | 0.93 | 4.91 | 3.79 | 6.28 | 0.94 | 1.598 | 1.562 | 140.90 | 30.8 |
| 9.0 | -0.13 | 0.32 | -0.53 | 0.61 | 4.49 | 3.63 | 5.77 | 0.99 | 1.503 | 1.540 | 140.47 | 30.4 |
| 9.1 | 0.05 | 0.36 | -0.58 | 0.45 | 4.53 | 3.44 | 5.27 | 0.89 | 1.476 | 1.495 | 137.89 | 29.3 |
| 9.2 | -0.22 | 0.62 | -0.54 | 0.42 | 4.63 | 3.67 | 5.12 | 0.93 | 1.488 | 1.504 | 140.22 | 29.7 |
| 9.3 | -0.38 | 0.15 | -0.54 | 0.25 | 4.29 | 4.20 | 5.18 | 0.97 | 1.467 | 1.552 | 146.33 | 31.0 |
| 9.4 | -0.28 | -0.74 | -1.01 | 0.19 | 4.15 | 3.75 | 5.39 | 0.89 | 1.379 | 1.607 | 153.07 | 33.0 |
| 9.5 | -0.23 | -0.42 | -1.57 | 0.17 | 4.11 | 2.93 | 4.96 | 1.09 | 1.290 | 1.550 | 149.28 | 32.2 |
| 9.6 | -0.20 | -0.18 | -1.78 | -0.24 | 4.15 | 3.31 | 4.50 | 1.16 | 1.290 | 1.544 | 150.26 | 31.7 |
| 9.7 | -0.19 | -0.70 | -1.85 | -0.50 | 4.31 | 3.04 | 4.00 | 0.87 | 1.220 | 1.551 | 152.45 | 33.1 |
| 9.8 | -0.56 | -0.41 | -1.72 | -0.49 | 4.55 | 2.69 | 3.60 | 0.64 | 1.190 | 1.520 | 150.97 | 32.6 |
| 9.9 | -1.03 | -0.42 | -1.53 | -0.50 | 4.34 | 2.75 | 3.45 | 0.62 | 1.153 | 1.524 | 152.89 | 33.1 |
| 10.0 | -1.18 | -0.44 | -1.62 | -0.69 | 3.98 | 2.67 | 3.40 | 0.49 | 1.105 | 1.517 | 153.70 | 33.6 |
| 10.1 | -1.18 | -0.53 | -1.67 | -0.72 | 3.76 | 2.63 | 3.05 | 0.15 | 1.053 | 1.495 | 153.04 | 34.4 |
| 10.2 | -1.15 | -0.74 | -1.51 | -0.49 | 3.77 | 2.46 | 2.85 | -0.09 | 1.024 | 1.478 | 152.78 | 34.9 |
| 10.3 | -1.52 | -0.71 | -1.45 | -0.23 | 3.81 | 2.05 | 2.73 | -0.08 | 0.972 | 1.474 | 153.88 | 35.6 |
| 10.4 | -1.87 | -0.49 | -1.41 | -0.12 | 3.41 | 1.94 | 2.61 | 0.07 | 0.916 | 1.447 | 152.48 | 35.5 |
| 10.5 | -1.97 | -0.45 | -1.37 | -0.21 | 2.99 | 1.88 | 2.47 | 0.18 | 0.863 | 1.418 | 150.86 | 36.0 |
| 10.6 | -1.95 | -0.34 | -1.33 | -0.30 | 2.53 | 1.68 | 2.35 | 0.13 | 0.804 | 1.361 | 146.20 | 35.8 |
| 10.7 | -1.77 | -0.11 | -1.21 | -0.30 | 2.24 | 1.77 | 2.20 | 0.02 | 0.800 | 1.293 | 140.22 | 34.1 |
| 10.8 | -1.66 | -0.27 | -1.18 | -0.25 | 1.99 | 1.81 | 2.26 | 0.00 | 0.785 | 1.286 | 140.76 | 34.8 |
| 10.9 | -1.46 | -0.18 | -1.32 | -0.24 | 1.78 | 1.59 | 2.08 | -0.04 | 0.736 | 1.236 | 136.55 | 34.7 |
| 11.0 | -1.28 | -0.10 | -1.21 | -0.18 | 1.67 | 1.66 | 1.84 | -0.10 | 0.730 | 1.181 | 131.67 | 33.6 |
| 11.1 | -1.16 | -0.18 | -1.09 | -0.11 | 1.62 | 1.54 | 1.77 | -0.09 | 0.714 | 1.150 | 129.34 | 32.9 |
| 11.2 | -1.12 | 0.02 | -1.03 | -0.05 | 1.46 | 1.39 | 1.68 | -0.07 | 0.692 | 1.091 | 123.87 | 31.7 |
| 11.3 | -0.90 | 0.18 | -0.96 | -0.03 | 1.30 | 1.53 | 1.60 | 0.02 | 0.714 | 1.036 | 118.64 | 29.9 |
| 11.4 | -0.67 | 0.06 | -0.92 | -0.11 | 1.30 | 1.65 | 1.49 | 0.02 | 0.727 | 1.018 | 117.61 | 28.7 |
| 11.5 | -0.57 | -0.05 | -0.77 | -0.10 | 1.43 | 1.55 | 1.38 | -0.03 | 0.729 | 0.998 | 116.34 | 27.5 |
| 11.6 | -0.62 | -0.05 | -0.64 | -0.09 | 1.41 | 1.39 | 1.38 | -0.03 | 0.715 | 0.974 | 114.48 | 26.7 |
| 11.7 | -0.54 | 0.12 | -0.55 | -0.10 | 1.36 | 1.27 | 1.48 | -0.09 | 0.737 | 0.931 | 110.40 | 24.4 |
| 11.8 | -0.55 | 0.21 | -0.70 | 0.03 | 1.36 | 1.36 | 1.51 | -0.13 | 0.743 | 0.947 | 113.32 | 25.0 |
| 11.9 | -0.50 | 0.23 | -0.72 | 0.13 | 1.28 | 1.39 | 1.34 | -0.02 | 0.723 | 0.924 | 111.45 | 25.3 |
| 12.0 | -0.50 | 0.18 | -0.67 | 0.08 | 1.26 | 1.42 | 1.23 | 0.11 | 0.713 | 0.915 | 111.26 | 25.7 |
| 12.1 | -0.46 | 0.15 | -0.60 | -0.02 | 1.13 | 1.38 | 1.13 | 0.13 | 0.688 | 0.882 | 108.15 | 25.5 |
| 12.2 | -0.35 | 0.12 | -0.51 | -0.05 | 1.10 | 1.34 | 1.03 | 0.08 | 0.685 | 0.845 | 104.53 | 24.1 |
| 12.3 | -0.34 | 0.15 | -0.36 | -0.04 | 1.08 | 1.23 | 1.03 | 0.10 | 0.688 | 0.810 | 101.00 | 22.4 |
| 12.4 | -0.25 | 0.17 | -0.37 | -0.08 | 1.01 | 1.26 | 1.08 | 0.11 | 0.699 | 0.799 | 100.39 | 21.5 |
| 12.5 | -0.23 | 0.12 | -0.38 | -0.11 | 1.01 | 1.12 | 0.99 | 0.09 | 0.666 | 0.779 | 98.69 | 21.8 |
| 12.6 | -0.18 | 0.27 | -0.31 | -0.13 | 0.92 | 0.99 | 0.90 | 0.07 | 0.659 | 0.710 | 90.71 | 19.9 |
| 12.7 | -0.10 | 0.46 | -0.19 | -0.14 | 0.84 | 1.00 | 0.86 | 0.06 | 0.693 | 0.651 | 83.75 | 17.3 |
| 12.8 | 0.08 | 0.55 | -0.14 | -0.18 | 0.77 | 1.22 | 0.88 | 0.04 | 0.753 | 0.635 | 82.33 | 15.3 |
| 12.9 | 0.25 | 0.37 | -0.07 | -0.17 | 0.89 | 1.29 | 0.85 | -0.02 | 0.777 | 0.649 | 84.87 | 14.5 |
| 13.0 | 0.26 | 0.34 | -0.02 | -0.16 | 1.04 | 1.17 | 0.86 | -0.04 | 0.785 | 0.652 | 85.94 | 14.0 |
| 13.1 | 0.15 | 0.37 | 0.01 | -0.14 | 1.08 | 1.16 | 0.87 | -0.05 | 0.783 | 0.661 | 87.78 | 14.2 |
| 13.2 | 0.12 | 0.36 | -0.01 | -0.14 | 0.96 | 1.14 | 0.84 | -0.06 | 0.758 | 0.647 | 86.60 | 14.6 |
| 13.3 | 0.22 | 0.37 | 0.08 | -0.13 | 0.89 | 1.06 | 0.76 | -0.08 | 0.759 | 0.595 | 80.25 | 12.9 |
| 13.4 | 0.33 | 0.49 | 0.16 | -0.12 | 0.89 | 1.08 | 0.82 | -0.07 | 0.811 | 0.574 | 77.92 | 10.8 |
| 13.5 | 0.43 | 0.43 | 0.15 | -0.14 | 1.00 | 1.19 | 0.81 | -0.10 | 0.834 | 0.599 | 81.95 | 11.2 |
| 14.0 | 0.31 | 0.41 | 0.33 | 0.00 | 0.98 | 1.01 | 0.79 | -0.15 | 0.818 | 0.568 | 80.61 | 9.9 |
| 14.5 | 0.42 | 0.59 | 0.46 | 0.04 | 0.89 | 0.81 | 0.79 | -0.03 | 0.853 | 0.485 | 71.25 | 7.1 |
| 15.0 | 0.45 | 0.66 | 0.52 | 0.00 | 1.02 | 0.94 | 0.87 | -0.07 | 0.903 | 0.523 | 79.45 | 7.3 |
| 15.5 | 0.53 | 0.82 | 0.67 | 0.03 | 0.82 | 0.78 | 0.88 | -0.07 | 0.933 | 0.444 | 69.82 | 5.3 |
| 16.0 | 0.48 | 0.78 | 0.72 | 0.02 | 0.92 | 0.94 | 0.79 | -0.05 | 0.939 | 0.471 | 76.38 | 5.8 |
| 16.5 | 0.66 | 0.77 | 0.75 | 0.00 | 1.02 | 0.94 | 0.89 | -0.04 | 0.980 | 0.485 | 81.16 | 5.7 |
| 17.0 | 0.57 | 0.86 | 0.83 | 0.07 | 0.83 | 0.87 | 0.89 | -0.11 | 0.976 | 0.444 | 76.45 | 4.9 |
| 17.5 | 0.65 | 0.93 | 0.83 | 0.12 | 0.78 | 0.90 | 1.17 | -0.04 | 1.011 | 0.470 | 83.43 | 5.3 |
| 18.0 | 0.73 | 0.97 | 0.81 | 0.14 | 0.82 | 0.96 | 1.05 | 0.05 | 1.024 | 0.460 | 83.97 | 5.1 |
| 18.5 | 0.71 | 0.95 | 0.59 | 0.07 | 0.79 | 1.01 | 1.05 | -0.04 | 0.990 | 0.478 | 89.70 | 5.7 |
| 19.0 | 0.89 | 0.86 | 0.70 | 0.13 | 0.84 | 0.92 | 0.99 | 0.02 | 1.011 | 0.453 | 87.26 | 5.0 |
| 19.5 | 0.77 | 0.94 | 0.59 | 0.09 | 1.00 | 1.00 | 0.92 | 0.08 | 1.000 | 0.486 | 96.01 | 5.8 |
| 20.0 | 0.89 | 0.93 | 0.74 | 0.05 | 1.02 | 0.88 | 0.96 | 0.11 | 1.032 | 0.462 | 93.62 | 5.0 |
| 20.5 | 0.79 | 1.08 | 0.73 | 0.01 | 1.09 | 1.07 | 1.06 | 0.13 | 1.060 | 0.506 | 105.15 | 5.9 |
| 21.0 | 0.76 | 1.06 | 0.70 | -0.03 | 0.99 | 1.50 | 0.99 | 0.08 | 1.066 | 0.544 | 115.83 | 6.7 |
| 21.5 | 0.75 | 0.79 | 0.66 | -0.10 | 1.19 | 1.56 | 1.11 | -0.02 | 1.052 | 0.612 | 133.41 | 8.3 |
| 22.0 | 0.63 | 0.40 | 0.66 | -0.08 | 1.17 | 1.40 | 1.03 | 0.05 | 0.972 | 0.618 | 137.70 | 9.0 |
| 22.5 | 0.50 | 0.40 | 0.47 | -0.11 | 1.29 | 1.20 | 1.23 | 0.03 | 0.942 | 0.657 | 149.80 | 10.4 |
| 23.0 | 0.37 | 0.39 | 0.30 | -0.01 | 1.05 | 1.18 | 1.08 | -0.11 | 0.868 | 0.635 | 148.06 | 10.8 |
| 23.5 | 0.27 | 0.17 | 0.37 | 0.01 | 1.13 | 1.13 | 0.97 | -0.10 | 0.831 | 0.649 | 154.50 | 11.9 |
| 24.0 | 0.20 | 0.23 | 0.21 | -0.02 | 1.02 | 0.96 | 0.93 | 0.02 | 0.777 | 0.626 | 152.21 | 12.4 |
| 24.5 | 0.14 | 0.16 | 0.25 | 0.00 | 0.89 | 0.96 | 0.83 | -0.06 | 0.739 | 0.603 | 149.78 | 12.7 |
| 25.0 | 0.20 | 0.13 | 0.30 | 0.02 | 0.75 | 0.81 | 0.78 | 0.00 | 0.714 | 0.546 | 138.34 | 11.8 |

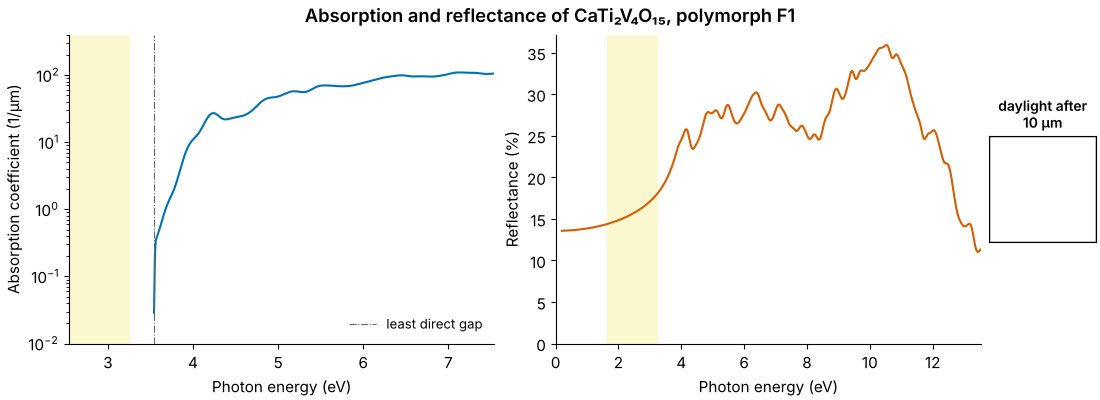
The absorption coefficient of the mean permittivity (left), and the reflectance face on as a mean over polarisations, smoothed by 0.05 eV (middle), moved up by 1.11 eV to HSE06's gap. Yellow marks the visible range. The square is the colour of daylight after 10 µm of the crystal, with no loss to reflection.

Daylight that has passed 10 µm of the crystal has the CIELAB coordinates L* 100, a* 0, b* 0, which is colourless. With no shift it has L* 96, a* -16, b* 133, which is yellow. Daylight and the eye are the CIE's standards, D65 and the observer of 1931. Excitons, which are left out, absorb below the gap, and so could colour it.

These are the most prominent peaks of the mean ε₂ between bands below 14 eV, after smoothing by 0.1 eV. The shares are those of the transitions within 0.25 eV of each, by the shells on which they start and end.

| Energy (eV) | ε₂ | Largest shares |
| --- | --- | --- |
| 6.26 | 6.82 | O p → V d 48%, O p → Ti d 20% and O p → O p 15% |
| 8.80 | 4.94 | O p → V d 36%, O p → Ti d 21% and O p → O p 16% |

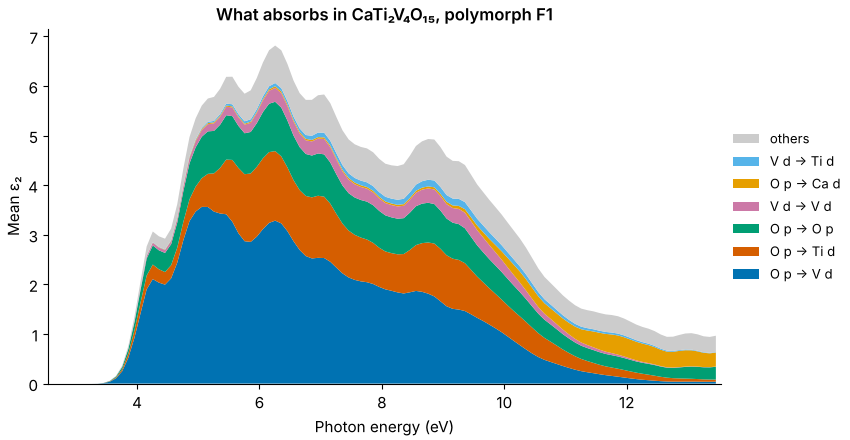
The mean ε₂, moved up by 1.11 eV to HSE06's gap, smoothed by 0.1 eV and split by the shells on which its transitions start and end. The shares are those at the coarser mesh's points, by the states' weights in the atoms' spheres.

#### Energy loss and films

A fast electron loses energy in proportion to −Im(1/ε), which peaks at a plasmon, where ε₁ passes through zero. A peak at which ε₁ stays far from zero comes from transitions between bands, and the main plasmon can lie above the range shown. Local fields, which are left out, move such peaks, and transitions above 30 eV count here only by their static part. The curve is highest near the end of its range, and isn't reliable there, since local fields can damp such a rise strongly and the calculated bands are running out.

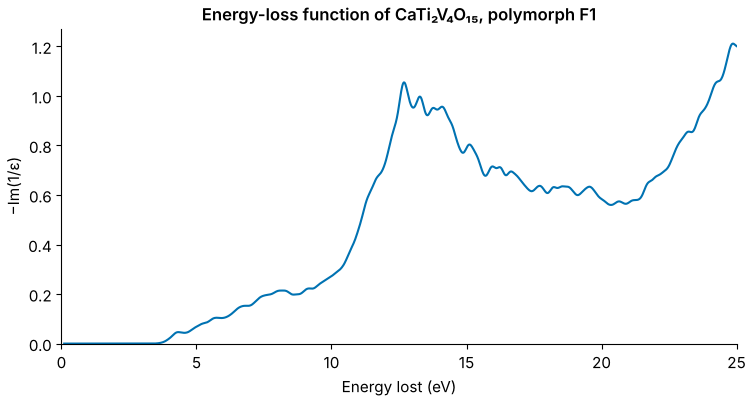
The loss function of the mean permittivity, as fast electrons would see it at small angles, moved up by 1.11 eV to HSE06's gap, smoothed by 0.1 eV.

| Peak (eV) | −Im(1/ε) | ε₁ there | ε₂ there |
| --- | --- | --- | --- |
| 12.68 | 1.05 | 0.03 | 0.90 |

A free-standing film of thickness d passes the share |(1 − r²) e^(iδ) / (1 − r² e^(2iδ))|² of the light, with r = (√ε − 1)/(√ε + 1) and δ = 2π √ε d/λ. The table gives it in %, for the mean permittivity.

| Wavelength (nm) | 50 nm | 200 nm | 1000 nm |
| --- | --- | --- | --- |
| 193 | 0.5 | 0.0 | 0.0 |
| 248 | 5.4 | 0.0 | 0.0 |
| 355 | 59.3 | 91.6 | 46.1 |
| 405 | 52.1 | 52.3 | 99.7 |
| 486 | 52.9 | 93.8 | 53.7 |
| 589 | 57.9 | 55.0 | 63.8 |
| 656 | 61.5 | 59.6 | 84.2 |
| 1064 | 78.4 | 82.9 | 90.3 |
| 1550 | 88.1 | 58.4 | 81.3 |
| 2500 | 95.0 | 63.5 | 71.6 |

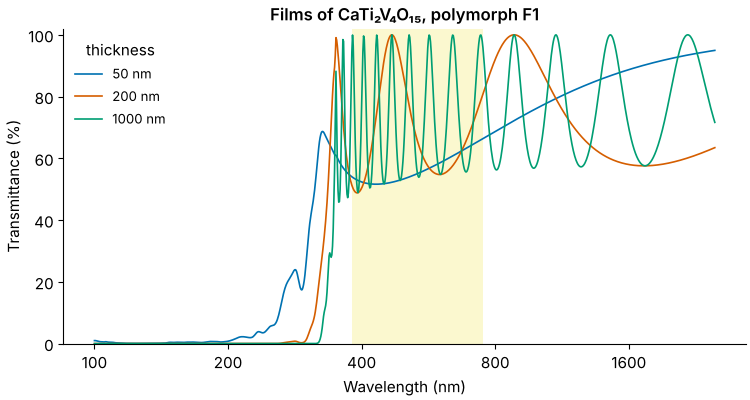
The transmittance of free-standing films of fine grains, with their interference fringes, moved up by 1.11 eV to HSE06's gap. Yellow marks the visible range.

#### Refractive index

Under the gap the principal indices are the roots of the tensor's eigenvalues, and the birefringence is the greatest less the least. The lattice's part, which lowers the index in the infrared, is left out.

| Wavelength (nm) | Least | Middle | Greatest | Mean | Birefringence |
| --- | --- | --- | --- | --- | --- |
| 405 | 2.335 | 2.438 | 2.503 | 2.425 | 0.168 |
| 486 | 2.253 | 2.317 | 2.398 | 2.323 | 0.145 |
| 589 | 2.205 | 2.251 | 2.337 | 2.264 | 0.132 |
| 656 | 2.187 | 2.227 | 2.315 | 2.243 | 0.127 |
| 1064 | 2.145 | 2.172 | 2.262 | 2.193 | 0.117 |
| 1550 | 2.133 | 2.156 | 2.246 | 2.178 | 0.114 |
| 2500 | 2.126 | 2.148 | 2.238 | 2.171 | 0.112 |
| 5000 | 2.123 | 2.144 | 2.234 | 2.167 | 0.111 |

The Abbe number is (n₅₈₉ − 1)/(n₄₈₆ − n₆₅₆) = 1.2643/0.07985 = 16. Infrared phonons and excitons, which are missing, would both lower it.

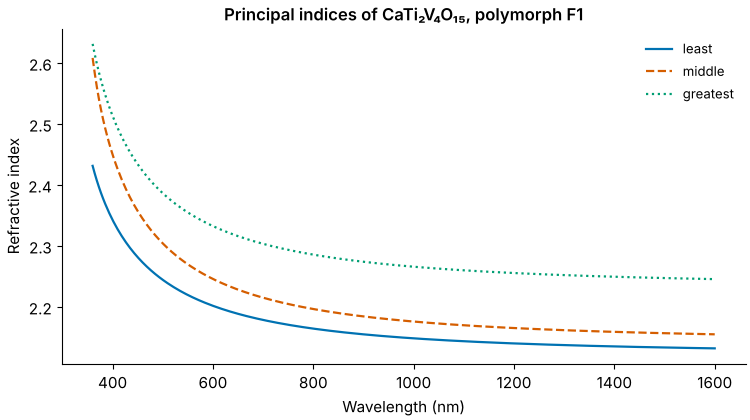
The three principal refractive indices where the crystal doesn't absorb by direct transitions, moved up by 1.11 eV to HSE06's gap. The lattice's part is left out.

Up to 2.66 eV the mean permittivity fits Sellmeier's form n² = 2.4047 + 2.2889 λ²/(λ² − 0.05561), with λ in µm, and misses by 3.6e-04 as a root mean square. From it come the group index, n − λ dn/dλ, and the dispersion of the group velocity, λ³/(2πc²) d²n/dλ². The lattice's part, which turns the dispersion negative in the infrared, is left out.

| Wavelength (nm) | Index | Group index | Dispersion (fs²/mm) |
| --- | --- | --- | --- |
| 486 | 2.323 | 2.720 | 1387 |
| 589 | 2.265 | 2.495 | 877 |
| 656 | 2.243 | 2.417 | 710 |
| 1064 | 2.194 | 2.250 | 340 |
| 1550 | 2.179 | 2.204 | 216 |
| 2500 | 2.171 | 2.181 | 128 |

#### Excitons

The gap is indirect, so this is the exciton between the two band edges, and not the one that light makes directly. The band structure's run gave the edges' curvatures along x, y and z, as inverse masses in units of the free electron's: 0.152, 0.247, 0.105 for holes and 0.052, 0.819, 0.000 for electrons. Their means are 0.168 and 0.290, so the reduced mass is μ = 1/(0.168 + 0.290) = 2.182. With the electronic permittivity ε = 4.69, the hydrogen model binds an exciton by 13.606 eV × μ/ε² = 1348 meV, at a radius of 0.529 Å × ε/μ = 1.1 Å. That radius is under 8 Å, the least at which the model is trusted here, so the number only says that the exciton is tightly bound.

#### As a solar absorber

A film of thickness d with a mirror behind it absorbs the share 1 − exp(−2αd) of each energy in the standard spectrum AM1.5G (ASTM G173, 1000 W/m²), which gives its short-circuit current J. Its dark current is taken as the emission of a perfect absorber with its gap of 3.3605 eV, without spin–orbit coupling, at 300 K: J₀ = 2πq (kT)³ (x² + 2x + 2) exp(−x)/(h³c²) = 1.65e-50 mA/cm², with q the electron's charge and x the gap over kT. So a weak edge lowers the current, and isn't allowed to raise the open-circuit voltage, V = kT ln(J/J₀ + 1)/q. The efficiency is the greatest power on the diode's curve, J × V × the fill factor, over the sunlight's. All the sunlight above the gap would give 0.7 mA/cm² and 1.9%, which is Shockley and Queisser's limit. Defects, reflection and transport are left out.

| Thickness (nm) | J (mA/cm²) | Share of the light above the gap (%) | V (V) | Fill factor | Efficiency (%) |
| --- | --- | --- | --- | --- | --- |
| 50 | 0.06 | 9 | 2.891 | 0.949 | 0.2 |
| 100 | 0.10 | 15 | 2.904 | 0.949 | 0.3 |
| 200 | 0.16 | 23 | 2.915 | 0.950 | 0.4 |
| 500 | 0.24 | 35 | 2.927 | 0.950 | 0.7 |
| 1000 | 0.30 | 44 | 2.932 | 0.950 | 0.8 |
| 2000 | 0.34 | 50 | 2.936 | 0.950 | 1.0 |
| 5000 | 0.37 | 53 | 2.937 | 0.950 | 1.0 |

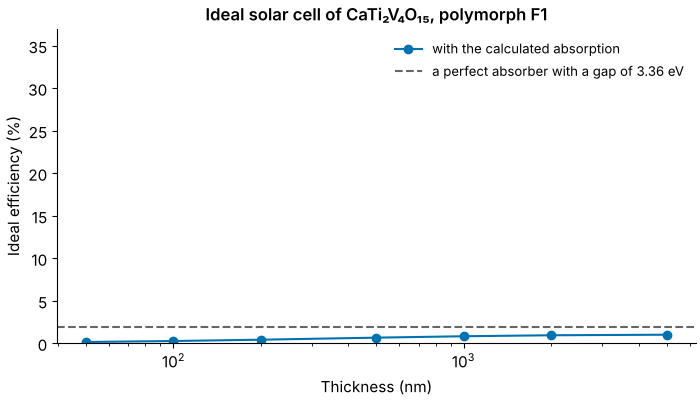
An ideal solar cell's efficiency against the film's thickness, with two passes of the light and a perfect absorber's dark current.

#### Error bars

Each value was found again from the coarser mesh's spectrum, and with the gap raised by its own error bar. Its error bar is the root of the sum of the two changes' squares. That covers the sampling of the Brillouin zone alone, and not along a₃, where both meshes have the same count. The last column has each value with r²SCAN+rVV10's own gap, and so shows how much it hangs on the functional. Neither covers excitons, local fields or the lattice's motion.

|  | Finer mesh | Coarser mesh | Gap raised by its error bar | ± | With no shift |
| --- | --- | --- | --- | --- | --- |
| Mean electronic permittivity after the shift | 4.693 | 4.687 | 4.689 | 0.008 | 5.392 |
| Least principal permittivity | 4.503 | 4.505 | 4.499 | 0.004 | 5.121 |
| Greatest principal permittivity | 4.987 | 4.989 | 4.983 | 0.005 | 5.748 |
| Mean index at 589 nm | 2.2643 | 2.2623 | 2.2630 | 0.0024 | 2.5342 |
| Birefringence at 589 nm without local fields | 0.1317 | 0.1312 | 0.1315 | 0.0005 | 0.1850 |
| Abbe number | 15.8 | 15.9 | 15.9 | 0.1 | – |
| Energy at which absorption first reaches 1 per µm (eV) | 3.676 | 3.696 | 3.684 | 0.021 | 2.622 |
| Absorption 0.5 eV above the least direct gap (1/µm) | 12.48 | 13.63 | 12.52 | 1.15 | 8.91 |
| Absorption 1 eV above the least direct gap (1/µm) | 24.05 | 24.37 | 24.09 | 0.33 | 17.92 |
| Ideal solar efficiency of a 500 nm film (%) | 0.67 | 0.64 | 0.66 | 0.03 | 9.55 |
| Ideal solar efficiency of a 2 µm film (%) | 0.95 | 0.94 | 0.94 | 0.02 | 11.79 |
| Solar limit of a perfect absorber with the same gap (%) | 1.93 | 1.93 | 1.89 | 0.04 | 17.45 |
| Reflectance at 589 nm (%) | 15.00 | 14.97 | 14.98 | 0.03 | 18.84 |

The error bar of HSE06's gaps is the 0.0075 eV between its two meshes, and covers the mesh alone.

#### Limits

The least gap is 0.18 eV under the least direct one, and absorption between the two, which needs a phonon, is left out.

The shift rests on HSE06. Another hybrid can give another gap, which the error bars don't cover.

The exciton's radius is too small for the hydrogen model, so its binding is only a rough size.

Local fields differ between the axes, so they can change the birefringence by far more than its error bar here. A self-consistent response to a field includes them, and this spectrum doesn't.

Gaussians at a few k-points give the absorption just above the edge as separate bumps, and what they spill under the least direct gap is cut from ε₂ but kept in ε₁. So the onset and any thin film's efficiency are rough.



Further known sources of error: the limited number of empty bands.

## Carrier masses of CaTi2V4O15 (F1)

The bands are VASP's, in r²SCAN, with a Hubbard U where the polymorph has one.

The values are those of one ordering, F1-1, which stands for 98% of the polymorph at 300 K. The other orderings are left out, and so is the scattering by disorder.

### The bands

The cell, in Å, is the one relaxed in r²SCAN+rVV10, with 44 atoms. Tensors below are in its Cartesian frame, directions in square brackets are the nearest short multiples of its vectors, within 8°, and k-points are fractions of its reciprocal vectors.

```
    0.0000    -3.6296     0.0000
   -7.4712     1.8148    -0.0360
    3.2705     0.0000   -20.5230
```

The density was found in r²SCAN without spin–orbit coupling, in VASP, with plane waves to 500 eV on a 7×7×2 mesh. rVV10, which serves the forces, is left out.

VASP printed these iterations, with the energy, its change and the residuals:

```
       N       E                     dE             d eps       ncg     rms          rms(c)
DAV:   1    -0.520001628912E+03   -0.52000E+03   -0.11052E+01 25656   0.295E+01    0.805E+00
DAV:   2    -0.519989075890E+03    0.12553E-01   -0.76912E+00 26136   0.372E+01    0.946E+00
DAV:   3    -0.518745090471E+03    0.12440E+01   -0.20596E+00 25808   0.231E+01    0.142E+00
DAV:   4    -0.518787498097E+03   -0.42408E-01   -0.49520E-01 26480   0.492E+00    0.845E-01
DAV:   5    -0.518788245060E+03   -0.74696E-03   -0.75647E-02 26184   0.270E+00    0.485E-01
DAV:   6    -0.518787512986E+03    0.73207E-03   -0.16091E-02 25568   0.126E+00    0.291E-01
DAV:   7    -0.518787649380E+03   -0.13639E-03   -0.44674E-03 24728   0.573E-01    0.129E-01
DAV:   8    -0.518787765986E+03   -0.11661E-03   -0.15597E-03 20032   0.321E-01    0.643E-02
DAV:   9    -0.518787780896E+03   -0.14910E-04   -0.48002E-04 16752   0.245E-01    0.341E-02
DAV:  10    -0.518787766553E+03    0.14343E-04   -0.77203E-05 10784   0.127E-01    0.203E-02
DAV:  11    -0.518787767971E+03   -0.14178E-05   -0.57252E-05 10752   0.937E-02
   1 F= -.51878777E+03 E0= -.51878777E+03  d E =-.136738E-33
```

Transport needs the bands' slopes within a few kT of each edge, which a uniform mesh smooths over where a valley is narrow. So the levels were found on a 12×12×2 mesh. No band bends sharply enough near an edge to need a finer spacing there. The mesh has 86 distinct k-points. 22 valence and 14 conduction bands come within 1.2 eV of the edges, and BoltzTraP2 fitted each by a Fourier series that reaches 164 Å in real space. The density, the levels and the fit took 7548 s on 16 CPUs (AMD EPYC).

These are the levels in eV that VASP returned at those k-points, beginning with the nearest to either edge. V1 is the highest valence level and C1 the lowest conduction level.

| k | V3 | V2 | V1 | C1 | C2 | C3 |
| --- | --- | --- | --- | --- | --- | --- |
| (0.5, 0, 0) | 1.9198 | 2.1419 | 2.1620 | 4.8287 | 4.8340 | 4.9551 |
| (0, 0.5, 0) | 1.8341 | 1.9507 | 1.9793 | 4.4048 | 4.5770 | 4.6970 |
| (0, 0.5, 0.5) | 1.8322 | 1.9541 | 1.9774 | 4.4049 | 4.5760 | 4.6985 |
| (0, 0.417, 0) | 1.8247 | 1.9504 | 1.9773 | 4.4056 | 4.5696 | 4.6883 |
| (0, 0.417, 0.5) | 1.8238 | 1.9536 | 1.9751 | 4.4057 | 4.5689 | 4.6883 |
| (0.5, 0.083, 0) | 1.9215 | 2.1420 | 2.1591 | 4.8254 | 4.8377 | 4.9568 |
| (0, 0.333, 0) | 1.7993 | 1.9474 | 1.9702 | 4.4081 | 4.5495 | 4.6819 |
| (0, 0.333, 0.5) | 1.8000 | 1.9501 | 1.9676 | 4.4081 | 4.5494 | 4.6810 |
| (0.5, 0.25, 0.5) | 1.9089 | 2.1319 | 2.1584 | 4.8207 | 4.8433 | 4.9625 |
| (0.5, 0.167, 0.5) | 1.9114 | 2.1359 | 2.1583 | 4.8220 | 4.8418 | 4.9609 |
| (0.5, 0.083, 0.5) | 1.9146 | 2.1444 | 2.1571 | 4.8256 | 4.8378 | 4.9577 |
| (0.5, 0, 0.5) | 1.9160 | 2.1501 | 2.1550 | 4.8290 | 4.8341 | 4.9562 |
| (0, 0.25, 0) | 1.7637 | 1.9391 | 1.9576 | 4.4128 | 4.5228 | 4.6827 |
| (0, 0.25, 0.5) | 1.7647 | 1.9417 | 1.9546 | 4.4129 | 4.5229 | 4.6820 |
| (0.417, 0.25, 0.5) | 1.9258 | 2.1022 | 2.1535 | 4.8082 | 4.8226 | 4.9470 |
| (0.5, 0.167, 0) | 1.9240 | 2.1419 | 2.1533 | 4.8218 | 4.8418 | 4.9599 |
| (0.417, 0.167, 0.5) | 1.9238 | 2.1088 | 2.1530 | 4.8073 | 4.8158 | 4.9466 |
| (0.417, 0.083, 0.5) | 1.9231 | 2.1170 | 2.1503 | 4.8044 | 4.8065 | 4.9468 |
| (0.5, 0.25, 0) | 1.9252 | 2.1419 | 2.1503 | 4.8204 | 4.8434 | 4.9616 |
| (0.417, 0.083, 0) | 1.9391 | 2.1170 | 2.1493 | 4.8042 | 4.8065 | 4.9465 |
| (0.417, 0.167, 0) | 1.9429 | 2.1154 | 2.1474 | 4.8074 | 4.8155 | 4.9464 |
| (0.417, 0, 0) | 1.9328 | 2.1178 | 2.1469 | 4.7937 | 4.8046 | 4.9481 |
| (0, 0.167, 0) | 1.7245 | 1.9272 | 1.9410 | 4.4206 | 4.4954 | 4.6871 |
| (0, 0.167, 0.5) | 1.7235 | 1.9290 | 1.9395 | 4.4206 | 4.4955 | 4.6865 |
| (0.417, 0.25, 0) | 1.9451 | 2.1135 | 2.1450 | 4.8083 | 4.8224 | 4.9470 |
| (0.417, 0, 0.5) | 1.9253 | 2.1229 | 2.1434 | 4.7942 | 4.8043 | 4.9483 |
| (0.417, −0.333, 0) | 1.9240 | 2.1180 | 2.1403 | 4.7857 | 4.8032 | 4.9503 |
| (0, 0.083, 0.5) | 1.6838 | 1.9155 | 1.9282 | 4.4317 | 4.4709 | 4.6909 |
| (0, 0.083, 0) | 1.6888 | 1.9178 | 1.9255 | 4.4318 | 4.4709 | 4.6912 |
| (0.417, −0.25, 0) | 1.9152 | 2.1181 | 2.1340 | 4.7816 | 4.8026 | 4.9520 |
| (0.417, −0.333, 0.5) | 1.9288 | 2.1256 | 2.1332 | 4.7862 | 4.8029 | 4.9506 |
| (0.417, −0.25, 0.5) | 1.9311 | 2.1240 | 2.1273 | 4.7821 | 4.8023 | 4.9524 |
| (0, 0, 0) | 1.6703 | 1.9164 | 1.9167 | 4.4427 | 4.4553 | 4.6928 |
| (0, 0, 0.5) | 1.6618 | 1.9095 | 1.9242 | 4.4427 | 4.4553 | 4.6926 |
| (0.333, 0.25, 0.5) | 1.9290 | 2.0399 | 2.1023 | 4.7680 | 4.7810 | 4.9179 |
| (0.333, 0.167, 0.5) | 1.9277 | 2.0480 | 2.1020 | 4.7613 | 4.7782 | 4.9156 |
| (0.333, 0.333, 0.5) | 1.9291 | 2.0363 | 2.1019 | 4.7706 | 4.7820 | 4.9188 |
| (0.083, 0.417, 0) | 1.8266 | 1.9616 | 1.9773 | 4.4678 | 4.6231 | 4.7370 |
| (0.083, 0.417, 0.5) | 1.8245 | 1.9636 | 1.9760 | 4.4682 | 4.6225 | 4.7372 |
| (0.333, 0.083, 0.5) | 1.9271 | 2.0559 | 2.0981 | 4.7535 | 4.7745 | 4.9137 |
| (0.083, 0.333, 0) | 1.8108 | 1.9606 | 1.9740 | 4.4689 | 4.6094 | 4.7269 |
| (0.083, 0.333, 0.5) | 1.8098 | 1.9618 | 1.9731 | 4.4692 | 4.6091 | 4.7262 |
| (0.083, 0.25, 0) | 1.7841 | 1.9557 | 1.9663 | 4.4714 | 4.5872 | 4.7235 |
| (0.083, 0.25, 0.5) | 1.7839 | 1.9562 | 1.9658 | 4.4716 | 4.5872 | 4.7227 |
| (0.333, 0.083, 0) | 1.9452 | 2.0585 | 2.0946 | 4.7533 | 4.7747 | 4.9145 |
| (0.333, 0.167, 0) | 1.9496 | 2.0573 | 2.0944 | 4.7612 | 4.7783 | 4.9163 |
| (0.333, 0.25, 0) | 1.9501 | 2.0564 | 2.0911 | 4.7676 | 4.7810 | 4.9184 |
| (0.083, 0.167, 0) | 1.7544 | 1.9463 | 1.9542 | 4.4757 | 4.5628 | 4.7245 |
| (0.083, 0.167, 0.5) | 1.7528 | 1.9467 | 1.9537 | 4.4757 | 4.5627 | 4.7239 |
| (0.333, 0, 0.5) | 1.9294 | 2.0613 | 2.0895 | 4.7470 | 4.7710 | 4.9134 |
| (0.333, 0, 0) | 1.9370 | 2.0602 | 2.0894 | 4.7467 | 4.7713 | 4.9141 |
| (0.333, 0.333, 0) | 1.9493 | 2.0561 | 2.0893 | 4.7703 | 4.7820 | 4.9194 |
| (0.083, 0.083, 0.5) | 1.7246 | 1.9357 | 1.9410 | 4.4818 | 4.5402 | 4.7270 |
| (0.083, 0.083, 0) | 1.7318 | 1.9353 | 1.9413 | 4.4819 | 4.5403 | 4.7273 |
| (0.333, −0.25, 0) | 1.9267 | 2.0620 | 2.0817 | 4.7427 | 4.7689 | 4.9154 |
| (0.333, −0.25, 0.5) | 1.9336 | 2.0627 | 2.0806 | 4.7430 | 4.7687 | 4.9150 |
| (0.083, 0, 0) | 1.7239 | 1.9276 | 1.9326 | 4.4887 | 4.5246 | 4.7296 |
| (0.083, 0, 0.5) | 1.7086 | 1.9268 | 1.9339 | 4.4888 | 4.5244 | 4.7292 |
| (0.333, −0.167, 0) | 1.9183 | 2.0630 | 2.0778 | 4.7414 | 4.7682 | 4.9174 |
| (0.333, −0.167, 0.5) | 1.9357 | 2.0618 | 2.0774 | 4.7417 | 4.7678 | 4.9173 |
| (0.25, 0.167, 0.5) | 1.9090 | 1.9808 | 2.0252 | 4.7142 | 4.7938 | 4.8797 |
| (0.25, 0.083, 0.5) | 1.9186 | 1.9872 | 2.0247 | 4.7096 | 4.7930 | 4.8737 |
| (0.25, 0, 0.5) | 1.9268 | 1.9898 | 2.0229 | 4.7059 | 4.7920 | 4.8690 |
| (0.25, 0.25, 0.5) | 1.8988 | 1.9744 | 2.0227 | 4.7184 | 4.7947 | 4.8864 |
| (0.25, −0.167, 0.5) | 1.9320 | 1.9887 | 2.0223 | 4.7039 | 4.7916 | 4.8667 |
| (0.25, 0.333, 0.5) | 1.8895 | 1.9707 | 2.0196 | 4.7209 | 4.7952 | 4.8904 |
| (0.25, 0.083, 0) | 1.9237 | 1.9979 | 2.0162 | 4.7095 | 4.7929 | 4.8735 |
| (0.25, 0, 0) | 1.9250 | 2.0005 | 2.0150 | 4.7059 | 4.7919 | 4.8687 |
| (0.25, 0.167, 0) | 1.9161 | 1.9971 | 2.0142 | 4.7140 | 4.7938 | 4.8801 |
| (0.25, −0.167, 0) | 1.9233 | 2.0028 | 2.0132 | 4.7039 | 4.7915 | 4.8661 |
| (0.25, 0.25, 0) | 1.9047 | 1.9974 | 2.0091 | 4.7182 | 4.7946 | 4.8868 |
| (0.25, 0.333, 0) | 1.8942 | 1.9965 | 2.0050 | 4.7207 | 4.7952 | 4.8911 |
| (0.167, 0.25, 0.5) | 1.8215 | 1.9669 | 1.9821 | 4.6109 | 4.7152 | 4.8233 |
| (0.167, 0.417, 0) | 1.8121 | 1.9689 | 1.9811 | 4.6119 | 4.7306 | 4.8301 |
| (0.167, 0.333, 0.5) | 1.8106 | 1.9684 | 1.9810 | 4.6118 | 4.7260 | 4.8271 |
| (0.167, 0.333, 0) | 1.8095 | 1.9696 | 1.9808 | 4.6116 | 4.7262 | 4.8280 |
| (0.167, 0.25, 0) | 1.8169 | 1.9699 | 1.9799 | 4.6108 | 4.7154 | 4.8240 |
| (0.167, 0.417, 0.5) | 1.8100 | 1.9689 | 1.9799 | 4.6121 | 4.7302 | 4.8292 |
| (0.167, 0.167, 0.5) | 1.8369 | 1.9638 | 1.9798 | 4.6094 | 4.7019 | 4.8202 |
| (0.167, 0.167, 0) | 1.8337 | 1.9668 | 1.9772 | 4.6093 | 4.7019 | 4.8206 |
| (0.167, 0.083, 0.5) | 1.8494 | 1.9599 | 1.9739 | 4.6075 | 4.6896 | 4.8191 |
| (0.167, 0.083, 0) | 1.8472 | 1.9605 | 1.9734 | 4.6075 | 4.6896 | 4.8193 |
| (0.167, 0, 0) | 1.8558 | 1.9543 | 1.9698 | 4.6059 | 4.6812 | 4.8192 |
| (0.167, −0.083, 0) | 1.8589 | 1.9517 | 1.9683 | 4.6053 | 4.6783 | 4.8193 |
| (0.167, 0, 0.5) | 1.8572 | 1.9566 | 1.9676 | 4.6059 | 4.6812 | 4.8192 |
| (0.167, −0.083, 0.5) | 1.8598 | 1.9554 | 1.9649 | 4.6053 | 4.6782 | 4.8195 |

BoltzTraP2 returned 2.1620 eV for the valence band's top and 4.4048 eV for the conduction band's bottom. Their difference is a gap of 2.243 eV, against 2.253 eV in the run that relaxed the cell, which had rVV10 and other settings. A semilocal gap is too narrow, and a hybrid functional widens it by mixing in exact exchange. In separate runs in our DFT code, the dielectric-dependent hybrid of r²SCAN made this state's gap 1.923 eV wider than r²SCAN did, so for transport the two sides were moved that much further apart. That matters only for carriers that heat excites across it, and leaves the masses as they are.

A series can swing between its points, so 40 further k-points beside the edges were calculated and kept out of the fit:

| k | V1 calculated | V1 fitted | C1 calculated | C1 fitted |
| --- | --- | --- | --- | --- |
| (−0.006, 0.33, 0.014) | 1.9695 | 1.9694 | 4.4086 | 4.4087 |
| (−0.004, 0.343, −0.079) | 1.9706 | 1.9709 | 4.4079 | 4.4080 |
| (0.016, 0.31, −0.048) | 1.9680 | 1.9681 | 4.4111 | 4.4111 |
| (0.029, 0.352, −0.205) | 1.9722 | 1.9727 | 4.4149 | 4.4149 |
| (−0.006, 0.413, 0.014) | 1.9770 | 1.9769 | 4.4061 | 4.4061 |
| (−0.004, 0.426, −0.079) | 1.9773 | 1.9775 | 4.4056 | 4.4056 |
| (0.016, 0.393, −0.048) | 1.9761 | 1.9762 | 4.4083 | 4.4083 |
| (0.029, 0.436, −0.205) | 1.9775 | 1.9776 | 4.4133 | 4.4132 |
| (−0.006, 0.413, −0.485) | 1.9746 | 1.9747 | 4.4061 | 4.4061 |
| (−0.004, 0.426, 0.421) | 1.9759 | 1.9756 | 4.4057 | 4.4057 |
| (0.016, 0.393, 0.452) | 1.9744 | 1.9742 | 4.4084 | 4.4084 |
| (0.029, 0.436, 0.296) | 1.9776 | 1.9771 | 4.4134 | 4.4132 |
| (−0.006, 0.496, 0.014) | 1.9793 | 1.9793 | 4.4051 | 4.4051 |
| (−0.004, −0.491, −0.079) | 1.9792 | 1.9792 | 4.4050 | 4.4050 |
| (0.016, 0.476, −0.048) | 1.9792 | 1.9790 | 4.4072 | 4.4072 |
| (0.029, −0.481, −0.205) | 1.9785 | 1.9779 | 4.4132 | 4.4130 |
| (−0.006, 0.496, −0.485) | 1.9773 | 1.9774 | 4.4053 | 4.4052 |
| (−0.004, −0.491, 0.421) | 1.9774 | 1.9775 | 4.4051 | 4.4051 |
| (0.016, 0.476, 0.452) | 1.9773 | 1.9773 | 4.4074 | 4.4073 |
| (0.029, −0.481, 0.296) | 1.9774 | 1.9775 | 4.4132 | 4.4131 |
| (0.494, −0.004, 0.014) | 2.1619 | 2.1619 | 4.8284 | 4.8284 |
| (0.496, 0.009, −0.079) | 2.1615 | 2.1616 | 4.8287 | 4.8285 |
| (−0.484, −0.024, −0.048) | 2.1620 | 2.1612 | 4.8280 | 4.8276 |
| (−0.471, 0.019, −0.205) | 2.1591 | 2.1577 | 4.8218 | 4.8220 |
| (0.494, 0.08, 0.014) | 2.1600 | 2.1595 | 4.8264 | 4.8263 |
| (0.496, 0.093, −0.079) | 2.1573 | 2.1593 | 4.8257 | 4.8256 |
| (−0.484, 0.06, −0.048) | 2.1587 | 2.1593 | 4.8230 | 4.8234 |
| (−0.471, 0.102, −0.205) | 2.1506 | 2.1543 | 4.8149 | 4.8154 |
| (0.494, 0.08, −0.485) | 2.1575 | 2.1575 | 4.8266 | 4.8265 |
| (0.496, 0.093, 0.421) | 2.1595 | 2.1571 | 4.8258 | 4.8258 |
| (−0.484, 0.06, 0.452) | 2.1546 | 2.1550 | 4.8232 | 4.8236 |
| (−0.471, 0.102, 0.296) | 2.1536 | 2.1524 | 4.8149 | 4.8155 |
| (0.494, 0.163, −0.485) | 2.1590 | 2.1592 | 4.8233 | 4.8231 |
| (0.496, 0.176, 0.421) | 2.1596 | 2.1581 | 4.8226 | 4.8225 |
| (−0.484, 0.143, 0.452) | 2.1553 | 2.1548 | 4.8182 | 4.8185 |
| (−0.471, 0.186, 0.296) | 2.1510 | 2.1495 | 4.8110 | 4.8116 |
| (0.494, 0.246, −0.485) | 2.1594 | 2.1593 | 4.8219 | 4.8217 |
| (0.496, 0.259, 0.421) | 2.1588 | 2.1586 | 4.8217 | 4.8215 |
| (−0.484, 0.226, 0.452) | 2.1549 | 2.1545 | 4.8160 | 4.8165 |
| (−0.471, 0.269, 0.296) | 2.1485 | 2.1499 | 4.8107 | 4.8113 |

Over all the bands, weighted by how near each level is to its edge, the root mean square miss is 1.3 meV. The series doesn't overshoot the calculated edges.

### Valleys and band edges

A valley is a minimum of a band's distance from the gap. Minima with a barrier of under 15 meV between them count as one valley, which is placed at a point of symmetry if it holds one, and its depth is that of its lowest point. These lie within 0.3 eV of their edge. Copies are those that symmetry makes, less any that are joined in that way, and more copies or bands hold more carriers at the same energy.

| Carriers | k | Depth (eV) | Copies | Bands |
| --- | --- | --- | --- | --- |
| holes | (0.5, 0, 0) | 0.000 | 1 | 1 |
| holes | (0.5, 0, 0.5) | 0.012 | 1 | 1 |
| holes | (0.361, 0.315, 0) | 0.210 | 2 | 1 |
| holes | (0.5, 0.5, 0) | 0.246 | 1 | 1 |
| holes | (0.324, 0.333, 0.5) | 0.298 | 2 | 1 |
| electrons | (0, 0.5, 0) | 0.000 | 1 | 1 |
| electrons | (0, 0, 0.5) | 0.051 | 1 | 1 |
| electrons | (0, 0, 0.5) | 0.276 | 1 | 1 |

The highest valence band is 0.25 eV wide among the calculated points, and the lowest conduction band 0.42 eV.

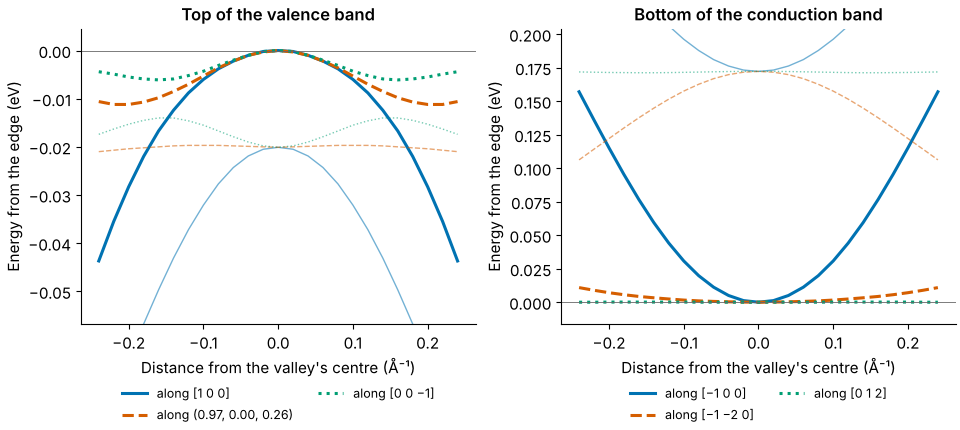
The interpolated bands of CaTi2V4O15 (F1) near each edge, in r²SCAN, along the three principal axes of that side's conductivity. Thick lines are the band at the edge, and thin ones any of the next three that come into view. The two panels have their own scales.

The band at the holes' edge, in eV from that edge, through k = (0.5, 0, 0):

| Distance (Å⁻¹) | Along [1 0 0] | Along (0.97, 0.00, 0.26) | Along [0 0 −1] |
| --- | --- | --- | --- |
| −0.24 | −0.0437 | −0.0106 | −0.0044 |
| −0.22 | −0.0355 | −0.0112 | −0.0049 |
| −0.20 | −0.0283 | −0.0112 | −0.0055 |
| −0.18 | −0.0220 | −0.0107 | −0.0059 |
| −0.16 | −0.0167 | −0.0098 | −0.0061 |
| −0.14 | −0.0124 | −0.0085 | −0.0059 |
| −0.12 | −0.0088 | −0.0070 | −0.0052 |
| −0.10 | −0.0060 | −0.0053 | −0.0043 |
| −0.08 | −0.0038 | −0.0036 | −0.0031 |
| −0.06 | −0.0022 | −0.0022 | −0.0020 |
| −0.04 | −0.0010 | −0.0010 | −0.0010 |
| −0.02 | −0.0002 | −0.0003 | −0.0002 |
| 0.00 | 0.0000 | 0.0000 | 0.0000 |
| 0.02 | −0.0002 | −0.0003 | −0.0002 |
| 0.04 | −0.0010 | −0.0010 | −0.0010 |
| 0.06 | −0.0022 | −0.0022 | −0.0020 |
| 0.08 | −0.0038 | −0.0036 | −0.0031 |
| 0.10 | −0.0060 | −0.0053 | −0.0043 |
| 0.12 | −0.0088 | −0.0070 | −0.0052 |
| 0.14 | −0.0124 | −0.0085 | −0.0059 |
| 0.16 | −0.0167 | −0.0098 | −0.0061 |
| 0.18 | −0.0220 | −0.0107 | −0.0059 |
| 0.20 | −0.0283 | −0.0112 | −0.0055 |
| 0.22 | −0.0355 | −0.0112 | −0.0049 |
| 0.24 | −0.0437 | −0.0106 | −0.0044 |

Its rise is its mean move away from the gap at ±0.04 Å⁻¹, and a parabola has m/mₑ = 3.81 eV Å² × k² over that rise. These masses are the fitted series' at this one point, and the next section's average over all the warm carriers. A rise that is smaller than the fit's miss of 1.3 meV gives only a rough one.

| Along | Rise (meV) | Mass (mₑ) |
| --- | --- | --- |
| [1 0 0] | 1.00 | 6.1 |
| (0.97, 0.00, 0.26) | 1.00 | 6.1 |
| [0 0 −1] | 1.00 | 6.1 |

The band at the electrons' edge, in eV from that edge, through k = (0, 0.5, 0):

| Distance (Å⁻¹) | Along [−1 0 0] | Along [−1 −2 0] | Along [0 1 2] |
| --- | --- | --- | --- |
| −0.24 | 0.1570 | 0.0109 | 0.0000 |
| −0.22 | 0.1359 | 0.0089 | 0.0000 |
| −0.20 | 0.1152 | 0.0071 | 0.0001 |
| −0.18 | 0.0953 | 0.0056 | 0.0001 |
| −0.16 | 0.0766 | 0.0043 | 0.0001 |
| −0.14 | 0.0594 | 0.0033 | 0.0001 |
| −0.12 | 0.0441 | 0.0024 | 0.0001 |
| −0.10 | 0.0308 | 0.0016 | 0.0001 |
| −0.08 | 0.0198 | 0.0010 | 0.0000 |
| −0.06 | 0.0112 | 0.0006 | 0.0000 |
| −0.04 | 0.0050 | 0.0003 | 0.0000 |
| −0.02 | 0.0012 | 0.0001 | 0.0000 |
| 0.00 | 0.0000 | 0.0000 | 0.0000 |
| 0.02 | 0.0012 | 0.0001 | 0.0000 |
| 0.04 | 0.0050 | 0.0003 | 0.0000 |
| 0.06 | 0.0112 | 0.0006 | 0.0000 |
| 0.08 | 0.0198 | 0.0010 | 0.0000 |
| 0.10 | 0.0308 | 0.0016 | 0.0001 |
| 0.12 | 0.0441 | 0.0024 | 0.0001 |
| 0.14 | 0.0594 | 0.0033 | 0.0001 |
| 0.16 | 0.0766 | 0.0043 | 0.0001 |
| 0.18 | 0.0953 | 0.0056 | 0.0001 |
| 0.20 | 0.1152 | 0.0071 | 0.0001 |
| 0.22 | 0.1359 | 0.0089 | 0.0000 |
| 0.24 | 0.1570 | 0.0109 | 0.0000 |

Its rises and masses are found in the same way. A rise that is smaller than the fit's miss gives only a rough mass.

| Along | Rise (meV) | Mass (mₑ) |
| --- | --- | --- |
| [−1 0 0] | 5.00 | 1.2 |
| [−1 −2 0] | 0.30 | 20 |
| [0 1 2] | 0.00 | flat |

### Effective masses

The mass that counts for conduction averages over every valley and band that the carriers occupy. With one time τ between collisions, σ = ne²τ/m, so the calculated σ/τ and n give the tensor 1/m without any knowledge of τ.

For holes at 300 K, BoltzTraP2 returned these densities and conductivities, with σ/τ in 10¹⁶ S/(m s):

| Fermi level into the band (eV) | Holes per cm³ | xx | xy | xz | yy | yz | zz |
| --- | --- | --- | --- | --- | --- | --- | --- |
| −0.290 | 1.14×10¹⁶ | 0.0004 | 0.0000 | 0.0000 | 0.0074 | 0.0000 | 0.0003 |
| −0.270 | 2.47×10¹⁶ | 0.0010 | 0.0000 | 0.0001 | 0.0161 | 0.0000 | 0.0006 |
| −0.250 | 5.36×10¹⁶ | 0.0021 | 0.0000 | 0.0002 | 0.0349 | 0.0000 | 0.0014 |
| −0.230 | 1.16×10¹⁷ | 0.0046 | 0.0000 | 0.0004 | 0.0757 | 0.0000 | 0.0030 |
| −0.210 | 2.52×10¹⁷ | 0.0099 | 0.0000 | 0.0009 | 0.1641 | 0.0000 | 0.0066 |
| −0.190 | 5.46×10¹⁷ | 0.0214 | 0.0000 | 0.0020 | 0.3557 | 0.0000 | 0.0143 |
| −0.170 | 1.18×10¹⁸ | 0.0463 | 0.0000 | 0.0044 | 0.7708 | 0.0000 | 0.0310 |
| −0.150 | 2.56×10¹⁸ | 0.1003 | 0.0000 | 0.0095 | 1.6695 | 0.0000 | 0.0671 |
| −0.130 | 5.54×10¹⁸ | 0.2167 | 0.0001 | 0.0205 | 3.6122 | 0.0000 | 0.1450 |
| −0.110 | 1.20×10¹⁹ | 0.4668 | 0.0001 | 0.0441 | 7.7993 | 0.0000 | 0.3121 |
| −0.090 | 2.57×10¹⁹ | 0.9978 | 0.0003 | 0.0936 | 16.7643 | 0.0000 | 0.6662 |
| −0.070 | 5.47×10¹⁹ | 2.0996 | 0.0006 | 0.1941 | 35.6938 | 0.0000 | 1.3976 |

Between those rows, the 1.0×10¹⁷ holes per cm³ of a net doping of 10¹⁷ have this σ/τ, in the same unit:

```
    0.003920     0.000001     0.000372
    0.000001     0.065182     0.000000
    0.000372     0.000000     0.002624
```

Dividing by ne²/mₑ = 0.2818, also in that unit, gives 1/m in 1/mₑ:

```
    0.01391     0.00000     0.00132
    0.00000     0.23131     0.00000
    0.00132     0.00000     0.00931
```

Its principal masses are 4.3 along [−1 0 0], over 30 along (0.97, 0.00, 0.26) and over 30 along [0 0 −1]. The conductivity mass of grains side by side is their harmonic mean, 11.8 mₑ. The Fermi level lies 0.234 eV from the edge, inside the gap, where one parabolic band of free electrons would hold 2.96×10¹⁵ per cm³. The density-of-states mass is therefore (1.00×10¹⁷/2.96×10¹⁵)^(2/3) = 10.5 mₑ.

With four different tenths of the k-points left out of the fit, though never the two at the edges, the conductivity mass is 11.80, 11.82, 11.79 and 11.79. Its largest change, 0.037 mₑ, is taken as the error from the sampling.

For electrons at 300 K, BoltzTraP2 returned these densities and conductivities, with σ/τ in 10¹⁶ S/(m s):

| Fermi level into the band (eV) | Electrons per cm³ | xx | xy | xz | yy | yz | zz |
| --- | --- | --- | --- | --- | --- | --- | --- |
| −0.260 | 1.06×10¹⁶ | 0.0015 | 0.0000 | 0.0000 | 0.0222 | 0.0000 | 0.0000 |
| −0.240 | 2.29×10¹⁶ | 0.0032 | 0.0000 | 0.0000 | 0.0481 | 0.0000 | 0.0000 |
| −0.220 | 4.96×10¹⁶ | 0.0069 | 0.0000 | 0.0000 | 0.1042 | 0.0000 | 0.0000 |
| −0.200 | 1.07×10¹⁷ | 0.0148 | 0.0000 | 0.0001 | 0.2259 | 0.0000 | 0.0000 |
| −0.180 | 2.33×10¹⁷ | 0.0322 | 0.0000 | 0.0002 | 0.4896 | 0.0000 | 0.0000 |
| −0.160 | 5.05×10¹⁷ | 0.0697 | 0.0000 | 0.0004 | 1.0607 | 0.0000 | 0.0001 |
| −0.140 | 1.09×10¹⁸ | 0.1509 | −0.0001 | 0.0008 | 2.2962 | 0.0000 | 0.0001 |
| −0.120 | 2.36×10¹⁸ | 0.3261 | −0.0002 | 0.0017 | 4.9631 | 0.0000 | 0.0003 |
| −0.100 | 5.09×10¹⁸ | 0.7026 | −0.0005 | 0.0036 | 10.6927 | 0.0000 | 0.0006 |
| −0.080 | 1.09×10¹⁹ | 1.5030 | −0.0010 | 0.0077 | 22.8772 | 0.0000 | 0.0014 |
| −0.060 | 2.30×10¹⁹ | 3.1691 | −0.0022 | 0.0163 | 48.2470 | 0.0000 | 0.0029 |
| −0.040 | 4.73×10¹⁹ | 6.4940 | −0.0045 | 0.0333 | 98.8992 | 0.0000 | 0.0060 |
| −0.020 | 9.27×10¹⁹ | 12.6441 | −0.0087 | 0.0649 | 192.5750 | 0.0000 | 0.0115 |

Between those rows, the 1.0×10¹⁷ electrons per cm³ of a net doping of 10¹⁷ have this σ/τ, in the same unit:

```
    0.013812    -0.000010     0.000071
   -0.000010     0.210189     0.000000
    0.000071     0.000000     0.000013
```

Dividing by ne²/mₑ = 0.2818, also in that unit, gives 1/m in 1/mₑ:

```
    0.04901    -0.00003     0.00025
   -0.00003     0.74590     0.00000
    0.00025     0.00000     0.00005
```

Its principal masses are 1.3 along [−1 0 0], 20 along [−1 −2 0] and over 30 along [0 −1 −2]. The conductivity mass of grains side by side is their harmonic mean, 3.77 mₑ. The Fermi level lies 0.202 eV from the edge, inside the gap, where one parabolic band of free electrons would hold 1.02×10¹⁶ per cm³. The density-of-states mass is therefore (1.00×10¹⁷/1.02×10¹⁶)^(2/3) = 4.58 mₑ.

With four different tenths of the k-points left out of the fit, though never the two at the edges, the conductivity mass is 3.762, 3.774, 3.775 and 3.771. Its largest change, 0.012 mₑ, is taken as the error from the sampling. BoltzTraP2's four fits and sums, for both carriers, took 40 s on 4 CPUs (Intel Xeon @ 2.80GHz).

Hotter carriers reach further from the edge, where a band is no longer a parabola and other valleys begin:

| Carriers | T (K) | Lightest | Middle | Heaviest | Conductivity mass | Density-of-states mass |
| --- | --- | --- | --- | --- | --- | --- |
| holes | 300 | 4.32 | over 30 | over 30 | 11.8 | 10.5 |
| holes | 600 | 5.18 | over 30 | over 30 | 14.5 | 7.77 |
| holes | 900 | 6.76 | over 30 | over 30 | 18.6 | 6.86 |
| electrons | 300 | 1.34 | 20.4 | over 30 | 3.77 | 4.58 |
| electrons | 600 | 1.53 | 22.0 | over 30 | 4.29 | 3.61 |
| electrons | 900 | 1.86 | 27.1 | over 30 | 5.23 | 3.28 |

### The undoped crystal

A band holds carriers as N = 2(m kT/2πħ²)^(3/2) levels at its edge would, with m the density-of-states mass above. Heat then excites nᵢ = √(N_c N_v) exp(−E_g/2kT) of each kind. The gap is 2.243 + 1.923 = 4.166 eV, with the correction from the dielectric-dependent hybrid of r²SCAN, and is kept at its value for atoms at rest. Hybrids differ in how much exact exchange they mix in, and so in the gap. In the calculation of this polymorph's optics, HSE06 widens it by 3.361 − 2.254 = 1.107 eV. That would multiply nᵢ at 300 K by exp((1.923 − 1.107) eV/2kT), which is about 7.1×10⁶, and shows how uncertain nᵢ is.

| T (K) | N_c (per cm³) | N_v (per cm³) | E_g/2kT | nᵢ (per cm³) | Fermi level above the valence top (eV) |
| --- | --- | --- | --- | --- | --- |
| 300 | 2.46×10²⁰ | 8.49×10²⁰ | 80.57 | 4.66×10⁻¹⁵ | 2.099 |
| 600 | 4.86×10²⁰ | 1.54×10²¹ | 40.29 | 2760 | 2.113 |
| 900 | 7.76×10²⁰ | 2.34×10²¹ | 26.86 | 2.92×10⁹ | 2.126 |

### Limits

A mass's error bar is its largest change when a tenth of the k-points is left out of the fit. That covers the sampling alone, and not the functional or the model. Two of the holes' bands meet within 0.1 eV of the edge. The series rounds such a crossing, which can move the mass by more than its error bar. No Boltzmann mobility is given for holes. The holes' conductivity mass is over 3 electron masses, so they would go only about an atomic spacing between collisions, and band transport doesn't describe them. No Boltzmann mobility is given for electrons. The electrons' conductivity mass is over 3 electron masses, so they would go only about an atomic spacing between collisions, and band transport doesn't describe them. Whether the crystal can be doped is a question for its defects.

## Thermoelectric transport in CaTi2V4O15 (F1)

The bands are VASP's, in r²SCAN, with a Hubbard U where the polymorph has one.

The values are those of one ordering, F1-1, which stands for 98% of the polymorph at 300 K. The other orderings are left out, and so is the scattering by disorder. The bands, and any rates of scattering, are those of the calculation of the carriers.

### From the bands alone

The Seebeck coefficient S is the mean entropy that a carrier takes with it, over its charge. It depends on how the time between collisions changes with energy, and not on its size, so with few carriers, all of one kind, the bands nearly settle it. Rigid bands are filled to each doping. Two simple models show how much it hangs on the scattering: one time for all carriers, and a rate in proportion to the density of states, as sound waves give. σ/τ is the conductivity for each second of that one time. A mean S is tr(σS)/tr σ, in which each direction counts by its conductivity, so off-diagonal terms can put it outside the three entries shown. The second model's rate can turn the sign of S, which is that model's doing and no prediction. Where heat excites about as many carriers as the doping gives, electrons and holes cancel in S, which then hangs on the gap and on the ratio of their times.

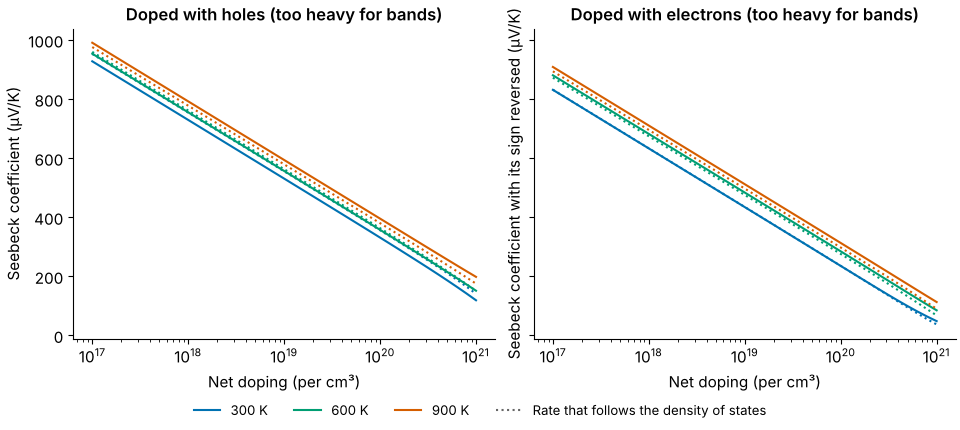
The Seebeck coefficient of CaTi2V4O15 (F1) from its bands alone, for grains side by side. Solid lines give every carrier the same time between collisions, and dotted ones a rate of scattering in proportion to the density of states. Where the carriers are too heavy for bands, the values are only formal.

With holes, which are too heavy for band transport, so that these are formal values, BoltzTraP2's sums give the following, with S in μV/K:

| T (K) | Net doping per cm³ | Fermi level into the band (eV) | S xx | S yy | S zz | Mean S | Mean S in the second model | σ/τ (S/(m s)) |
| --- | --- | --- | --- | --- | --- | --- | --- | --- |
| 300 | 10¹⁷ | −0.234 | +874 | +933 | +875 | +928 | +953 | 2.39×10¹⁴ |
| 300 | 3×10¹⁷ | −0.205 | +779 | +839 | +780 | +833 | +858 | 7.17×10¹⁴ |
| 300 | 10¹⁸ | −0.174 | +675 | +735 | +676 | +730 | +754 | 2.39×10¹⁵ |
| 300 | 3×10¹⁸ | −0.146 | +580 | +640 | +582 | +635 | +660 | 7.17×10¹⁵ |
| 300 | 10¹⁹ | −0.115 | +477 | +536 | +478 | +531 | +556 | 2.39×10¹⁶ |
| 300 | 3×10¹⁹ | −0.086 | +381 | +441 | +383 | +436 | +461 | 7.17×10¹⁶ |
| 300 | 10²⁰ | −0.054 | +276 | +337 | +280 | +331 | +356 | 2.39×10¹⁷ |
| 300 | 3×10²⁰ | −0.022 | +177 | +238 | +185 | +234 | +259 | 7.13×10¹⁷ |
| 300 | 10²¹ | +0.024 | +61 | +122 | +90 | +119 | +141 | 2.31×10¹⁸ |
| 600 | 10¹⁷ | −0.498 | +950 | +954 | +965 | +954 | +960 | 1.95×10¹⁴ |
| 600 | 3×10¹⁷ | −0.442 | +856 | +859 | +871 | +859 | +865 | 5.85×10¹⁴ |
| 600 | 10¹⁸ | −0.379 | +752 | +755 | +767 | +755 | +761 | 1.95×10¹⁵ |
| 600 | 3×10¹⁸ | −0.323 | +657 | +660 | +672 | +661 | +667 | 5.85×10¹⁵ |
| 600 | 10¹⁹ | −0.260 | +553 | +557 | +569 | +557 | +563 | 1.95×10¹⁶ |
| 600 | 3×10¹⁹ | −0.203 | +459 | +462 | +474 | +462 | +468 | 5.84×10¹⁶ |
| 600 | 10²⁰ | −0.139 | +356 | +357 | +372 | +358 | +363 | 1.93×10¹⁷ |
| 600 | 3×10²⁰ | −0.079 | +265 | +260 | +280 | +261 | +265 | 5.70×10¹⁷ |
| 600 | 10²¹ | −0.002 | +178 | +149 | +190 | +151 | +151 | 1.76×10¹⁸ |
| 900 | 10¹⁷ | −0.780 | +1045 | +986 | +1035 | +991 | +976 | 1.51×10¹⁴ |
| 900 | 3×10¹⁷ | −0.695 | +950 | +892 | +940 | +896 | +881 | 4.54×10¹⁴ |
| 900 | 10¹⁸ | −0.602 | +846 | +788 | +837 | +792 | +778 | 1.51×10¹⁵ |
| 900 | 3×10¹⁸ | −0.517 | +752 | +693 | +742 | +698 | +683 | 4.53×10¹⁵ |
| 900 | 10¹⁹ | −0.423 | +648 | +590 | +638 | +594 | +579 | 1.51×10¹⁶ |
| 900 | 3×10¹⁹ | −0.338 | +554 | +495 | +544 | +499 | +484 | 4.52×10¹⁶ |
| 900 | 10²⁰ | −0.243 | +452 | +391 | +441 | +396 | +380 | 1.50×10¹⁷ |
| 900 | 3×10²⁰ | −0.154 | +361 | +296 | +349 | +301 | +284 | 4.40×10¹⁷ |
| 900 | 10²¹ | −0.049 | +272 | +192 | +253 | +198 | +175 | 1.36×10¹⁸ |

With four different tenths of the k-points left out of the fit, the mean S at 300 K and 10¹⁹ holes per cm³ is +531.1, +531.2, +531.0 and +530.9.

With electrons, which are too heavy for band transport, so that these are formal values, BoltzTraP2's sums give the following, with S in μV/K:

| T (K) | Net doping per cm³ | Fermi level into the band (eV) | S xx | S yy | S zz | Mean S | Mean S in the second model | σ/τ (S/(m s)) |
| --- | --- | --- | --- | --- | --- | --- | --- | --- |
| 300 | 10¹⁷ | −0.202 | −838 | −831 | −801 | −831 | −832 | 7.47×10¹⁴ |
| 300 | 3×10¹⁷ | −0.173 | −743 | −736 | −706 | −737 | −737 | 2.24×10¹⁵ |
| 300 | 10¹⁸ | −0.142 | −640 | −633 | −602 | −633 | −633 | 7.47×10¹⁵ |
| 300 | 3×10¹⁸ | −0.114 | −545 | −538 | −507 | −538 | −539 | 2.24×10¹⁶ |
| 300 | 10¹⁹ | −0.082 | −441 | −434 | −403 | −434 | −435 | 7.46×10¹⁶ |
| 300 | 3×10¹⁹ | −0.053 | −347 | −339 | −306 | −340 | −340 | 2.23×10¹⁷ |
| 300 | 10²⁰ | −0.018 | −245 | −235 | −193 | −235 | −236 | 7.37×10¹⁷ |
| 300 | 3×10²⁰ | +0.024 | −158 | −140 | −74 | −141 | −139 | 2.15×10¹⁸ |
| 300 | 10²¹ | +0.110 | −43 | −49 | +55 | −49 | −37 | 6.31×10¹⁸ |
| 600 | 10¹⁷ | −0.439 | −882 | −881 | −825 | −881 | −873 | 6.57×10¹⁴ |
| 600 | 3×10¹⁷ | −0.382 | −788 | −786 | −730 | −786 | −778 | 1.97×10¹⁵ |
| 600 | 10¹⁸ | −0.320 | −684 | −682 | −626 | −682 | −674 | 6.56×10¹⁵ |
| 600 | 3×10¹⁸ | −0.263 | −589 | −587 | −531 | −588 | −579 | 1.97×10¹⁶ |
| 600 | 10¹⁹ | −0.200 | −485 | −484 | −427 | −484 | −476 | 6.56×10¹⁶ |
| 600 | 3×10¹⁹ | −0.142 | −390 | −389 | −332 | −389 | −381 | 1.96×10¹⁷ |
| 600 | 10²⁰ | −0.076 | −286 | −285 | −226 | −285 | −276 | 6.47×10¹⁷ |
| 600 | 3×10²⁰ | −0.008 | −187 | −189 | −127 | −189 | −178 | 1.88×10¹⁸ |
| 600 | 10²¹ | +0.097 | −67 | −86 | −64 | −85 | −68 | 5.38×10¹⁸ |
| 900 | 10¹⁷ | −0.695 | −903 | −909 | −932 | −909 | −894 | 5.39×10¹⁴ |
| 900 | 3×10¹⁷ | −0.609 | −808 | −815 | −837 | −814 | −799 | 1.62×10¹⁵ |
| 900 | 10¹⁸ | −0.516 | −705 | −711 | −734 | −710 | −696 | 5.39×10¹⁵ |
| 900 | 3×10¹⁸ | −0.431 | −610 | −616 | −639 | −616 | −601 | 1.62×10¹⁶ |
| 900 | 10¹⁹ | −0.337 | −506 | −512 | −536 | −512 | −497 | 5.38×10¹⁶ |
| 900 | 3×10¹⁹ | −0.251 | −411 | −418 | −443 | −417 | −402 | 1.61×10¹⁷ |
| 900 | 10²⁰ | −0.154 | −306 | −314 | −344 | −313 | −298 | 5.29×10¹⁷ |
| 900 | 3×10²⁰ | −0.060 | −209 | −218 | −268 | −218 | −201 | 1.52×10¹⁸ |
| 900 | 10²¹ | +0.066 | −99 | −114 | −258 | −113 | −90 | 4.31×10¹⁸ |

With four different tenths of the k-points left out of the fit, the mean S at 300 K and 10¹⁹ electrons per cm³ is −434.2, −434.5, −434.5 and −434.4.

### Limits

The error bar on a Seebeck coefficient from the bands alone is its largest change when a tenth of the k-points is left out of the fit. That covers the sampling alone, and not the functional or the model. Two of the holes' bands meet within 0.1 eV of the edge. The series rounds such a crossing, which can move the mass by more than its error bar. No power factor is given for holes. The holes' conductivity mass is over 3 electron masses, so they would go only about an atomic spacing between collisions, and band transport doesn't describe them. No power factor is given for electrons. The electrons' conductivity mass is over 3 electron masses, so they would go only about an atomic spacing between collisions, and band transport doesn't describe them. The holes are so heavy that they may hop, and the Seebeck coefficient of a band then doesn't apply. The electrons are so heavy that they may hop, and the Seebeck coefficient of a band then doesn't apply. The bands are taken as rigid, and as they are at 0 K. Whether the crystal can be doped so far, or survives these temperatures, isn't decided here.
